# Simulated properties of Sc2SnI8, polymorph S7

The nominal charges in Sc2SnI8 are Sc +3, Sn +2 and I -1. A structure search gave the polymorphs and their orderings their names. “The learned potential” is the interatomic potential of that search. Our DFT code, like VASP, is a plane-wave DFT code. These logs supplement a report on the compound, whose other calculations supply the inputs that aren't derived here.

S7, an ordered state, as relaxed in r²SCAN+rVV10 with no U, in fractional coordinates:
P-1; a 7.389, b 15.218, c 17.132, α 64.9, β 90.0, γ 85.8
Sc 2i 0.962 0.250 0.284
Sc 2i 0.957 0.248 0.042
Sc 2i 0.463 0.250 0.403
Sc 2i 0.464 0.248 0.646
Sn 2i 0.458 0.249 0.918
Sn 2i 0.962 0.245 0.770
I 2i 0.403 0.624 0.285
I 2i 0.303 0.130 0.333
I 2i 0.623 0.372 0.243
I 2i 0.826 0.128 0.210
I 2i 0.123 0.372 0.352
I 2i 0.875 0.630 0.397
I 2i 0.335 0.118 0.811
I 2i 0.804 0.130 0.445
I 2i 0.802 0.126 0.691
I 2i 0.087 0.376 0.876
I 2i 0.328 0.128 0.570
I 2i 0.597 0.370 0.480
I 2i 0.823 0.118 0.975
I 2i 0.706 0.874 0.914
I 2i 0.380 0.630 0.006
I 2i 0.905 0.631 0.884
Sc has 6 I at 2.88–2.91 Å; Sn has 6 I at 2.99–3.41 Å.
By those neighbours, the Sc polyhedra share edges with one another and form chains; the Sn polyhedra share edges with one another and form chains. All the bonds between cations and anions together form sheets.

A calculation below may use another cell or other axes, or relax the structure again.

## Charges and bonding of Sc2SnI8 in polymorph S7

It is one ordered structure, in space group P-1.

Bader's analysis divides space at the surfaces across which the electron density has no gradient, so that each nucleus has a basin. The basins were found in the density of all electrons, rebuilt from the projector-augmented waves, with the weights of Yu and Trinkle in critic2. The smooth valence density was then added up in them, since a grid can't resolve the cusps at the nuclei.

The cell has 44 atoms, and these vectors in Å, which fix the axes x, y and z and all fractional coordinates: a₁ = (7.3891, 0.0043, 0.0034); a₂ = (-1.1106, 15.1771, 0.0130); a₃ = (0.0007, -7.3137, 15.4929). The density is that of r²SCAN+rVV10 in VASP at 600 eV, on a 3×2×1 mesh of k-points, and is tabulated on a grid of 108×240×250 points.

```
       N       E                     dE             d eps       ncg     rms          rms(c)
DAV:   1    -0.103721292189E+04   -0.10372E+04   -0.12765E+01  3160   0.179E+01    0.759E+00
DAV:   2    -0.103666671065E+04    0.54621E+00   -0.20945E+00  3584   0.965E+00    0.436E+00
DAV:   3    -0.103673903828E+04   -0.72328E-01   -0.65698E-01  3584   0.353E+00    0.200E+00
DAV:   4    -0.103673709546E+04    0.19428E-02   -0.13266E-01  3576   0.289E+00    0.905E-01
DAV:   5    -0.103673711274E+04   -0.17282E-04   -0.28601E-02  3480   0.106E+00    0.161E-01
DAV:   6    -0.103673714272E+04   -0.29982E-04   -0.37859E-03  3408   0.478E-01    0.169E-01
DAV:   7    -0.103673726672E+04   -0.12400E-03   -0.10527E-03  2976   0.234E-01    0.168E-01
DAV:   8    -0.103673726081E+04    0.59107E-05   -0.39196E-04  2608   0.143E-01    0.145E-01
DAV:   9    -0.103673689194E+04    0.36887E-03   -0.10410E-03  3288   0.220E-01    0.197E-01
DAV:  10    -0.103673686844E+04    0.23495E-04   -0.16741E-04  2520   0.143E-01    0.156E-01
DAV:  11    -0.103673685210E+04    0.16342E-04   -0.29574E-05  1536   0.553E-02    0.125E-01
DAV:  12    -0.103673681301E+04    0.39092E-04   -0.48853E-05  1592   0.627E-02    0.718E-02
DAV:  13    -0.103673676407E+04    0.48933E-04   -0.40511E-04  2800   0.910E-02    0.326E-02
DAV:  14    -0.103673674882E+04    0.15253E-04   -0.13979E-05  1376   0.669E-02    0.124E-02
DAV:  15    -0.103673674507E+04    0.37475E-05   -0.96288E-06  1376   0.369E-02
   1 F= -.10367367E+04 E0= -.10367367E+04  d E =-.140723E-32
```

This is critic2's table, with the atoms in order of atomic number. Volumes are in bohr³, each of 0.14818 Å³. The last column has the valence electrons in each basin, and the columns cp, ncp and mult, which label the sites, aren't used. Nor are Pop and Lap, the sums of the whole density and its Laplacian, which the cusps spoil.

```
* Integrated atomic properties
# Integrable properties 1 to 4
# Id   cp   ncp   Name  Z   mult     Volume            Pop             Lap          electrons
  1    1    1      Sc   21  --   7.85892540E+01  2.49703869E+01  1.00025273E+00  9.21434575E+00
  2    2    2      Sc   21  --   7.85760199E+01  1.85679854E+01 -6.11513988E-01  9.22465228E+00
  3    3    3      Sc   21  --   7.86675398E+01  2.09401638E+01 -5.47531254E-01  9.21392082E+00
  4    4    4      Sc   21  --   7.84612042E+01  1.88808170E+01 -4.56186547E-01  9.22530580E+00
  5    5    3      Sc   21  --   7.86675398E+01  2.09401638E+01 -5.47531254E-01  9.21392082E+00
  6    6    4      Sc   21  --   7.84612042E+01  1.88808170E+01 -4.56186547E-01  9.22530580E+00
  7    7    1      Sc   21  --   7.85892540E+01  2.49703869E+01  1.00025273E+00  9.21434575E+00
  8    8    2      Sc   21  --   7.85760199E+01  1.85679854E+01 -6.11513987E-01  9.22465228E+00
  9    9    5      Sn   50  --   1.69804127E+02  4.70936775E+01 -4.81184236E-01  1.30363443E+01
  10   10   6      Sn   50  --   1.70409591E+02  4.77833586E+01 -1.39480096E-01  1.30358382E+01
  11   11   6      Sn   50  --   1.70409591E+02  4.77833586E+01 -1.39480096E-01  1.30358382E+01
  12   12   5      Sn   50  --   1.69804127E+02  4.70936775E+01 -4.81184237E-01  1.30363443E+01
  13   13   7      I    53  --   3.18518843E+02  5.17785310E+01 -2.40898804E+00  7.53957381E+00
  14   14   8      I    53  --   3.24532185E+02  5.19551765E+01 -3.27026038E+00  7.59438546E+00
  15   15   9      I    53  --   3.33688896E+02  5.22470095E+01 -3.07090906E+00  7.59945146E+00
  16   16   10     I    53  --   3.23846026E+02  5.19620137E+01  4.46448007E+00  7.59832522E+00
  17   17   11     I    53  --   3.33559602E+02  5.28362447E+01 -1.13033221E+00  7.60017289E+00
  18   18   12     I    53  --   3.37839002E+02  5.15989597E+01 -2.46271361E+00  7.52651530E+00
  19   19   13     I    53  --   3.16431119E+02  5.61707896E+01 -3.92300633E+00  7.54329186E+00
  20   20   12     I    53  --   3.37839002E+02  5.15989597E+01 -2.46271361E+00  7.52651530E+00
  21   21   14     I    53  --   3.24785123E+02  5.59866722E+01  1.48648813E+00  7.59320515E+00
  22   22   15     I    53  --   3.25594428E+02  5.14653891E+01 -3.18567513E+00  7.52476699E+00
  23   23   7      I    53  --   3.18518843E+02  5.17785310E+01 -2.40898804E+00  7.53957381E+00
  24   24   14     I    53  --   3.24785123E+02  5.59866722E+01  1.48648813E+00  7.59320515E+00
  25   25   16     I    53  --   3.18756241E+02  5.17962706E+01 -2.14150778E+00  7.54018441E+00
  26   26   17     I    53  --   3.23787226E+02  5.13768764E+01  8.30218401E+00  7.59614518E+00
  27   27   18     I    53  --   3.22046645E+02  5.18015926E+01  5.73857099E+00  7.59684938E+00
  28   28   8      I    53  --   3.24532185E+02  5.19551765E+01 -3.27026039E+00  7.59438546E+00
  29   29   19     I    53  --   3.18421564E+02  5.48437285E+01 -5.05122943E+00  7.54465789E+00
  30   30   11     I    53  --   3.33559602E+02  5.28362447E+01 -1.13033221E+00  7.60017289E+00
  31   31   10     I    53  --   3.23846026E+02  5.19620137E+01  4.46448007E+00  7.59832522E+00
  32   32   18     I    53  --   3.22046645E+02  5.18015926E+01  5.73857099E+00  7.59684938E+00
  33   33   20     I    53  --   3.28420601E+02  5.17484822E+01  9.36791309E-01  7.52750545E+00
  34   34   20     I    53  --   3.28420601E+02  5.17484822E+01  9.36791308E-01  7.52750545E+00
  35   35   16     I    53  --   3.18756241E+02  5.17962706E+01 -2.14150778E+00  7.54018441E+00
  36   36   13     I    53  --   3.16431119E+02  5.61707896E+01 -3.92300633E+00  7.54329186E+00
  37   37   9      I    53  --   3.33688896E+02  5.22470095E+01 -3.07090906E+00  7.59945146E+00
  38   38   21     I    53  --   3.37536025E+02  5.22182058E+01  7.16355245E-01  7.52727232E+00
  39   39   15     I    53  --   3.25594428E+02  5.14653891E+01 -3.18567513E+00  7.52476699E+00
  40   40   21     I    53  --   3.37536025E+02  5.22182058E+01  7.16355243E-01  7.52727232E+00
  41   41   17     I    53  --   3.23787226E+02  5.13768764E+01  8.30218401E+00  7.59614518E+00
  42   42   22     I    53  --   3.22857651E+02  5.20322946E+01  6.23539562E+00  7.59729046E+00
  43   43   19     I    53  --   3.18421564E+02  5.48437285E+01 -5.05122943E+00  7.54465789E+00
  44   44   22     I    53  --   3.22857651E+02  5.20322946E+01  6.23539563E+00  7.59729046E+00
------------------------------------------------------------------------------------------------
  Sum                            1.17302578E+04  2.04010925E+03 -3.62891939E-11  3.68000001E+02
```

critic2 took 25.4 s, reading the grids included, with 16 threads (Intel(R) Xeon(R) Processor @ 2.80GHz).

The basins hold 368.000 of the cell's 368 valence electrons, and fill 1738.25 of its 1738.24 Å³. An atom's charge is the valence count that the calculation gives it, less the electrons N in its basin. Its radius is that of a sphere of the basin's volume.

| Site | Atoms | Fractional position | Valence | N | Charge (e) | Volume (Å³) | Radius (Å) |
| --- | --- | --- | --- | --- | --- | --- | --- |
| Sc1 | 2 | 0.038 0.250 0.716 | 11 | 9.214 | +1.786 | 11.65 | 1.41 |
| Sc2 | 2 | 0.043 0.248 0.958 | 11 | 9.225 | +1.775 | 11.64 | 1.41 |
| Sc3 | 2 | 0.537 0.250 0.597 | 11 | 9.214 | +1.786 | 11.66 | 1.41 |
| Sc4 | 2 | 0.536 0.248 0.354 | 11 | 9.225 | +1.775 | 11.63 | 1.41 |
| Sn1 | 2 | 0.542 0.249 0.082 | 14 | 13.036 | +0.964 | 25.16 | 1.82 |
| Sn2 | 2 | 0.038 0.245 0.230 | 14 | 13.036 | +0.964 | 25.25 | 1.82 |
| I1 | 2 | 0.597 0.624 0.715 | 7 | 7.540 | -0.540 | 47.20 | 2.24 |
| I2 | 2 | 0.697 0.130 0.667 | 7 | 7.594 | -0.594 | 48.09 | 2.26 |
| I3 | 2 | 0.377 0.372 0.757 | 7 | 7.599 | -0.599 | 49.45 | 2.28 |
| I4 | 2 | 0.174 0.128 0.790 | 7 | 7.598 | -0.598 | 47.99 | 2.25 |
| I5 | 2 | 0.877 0.372 0.648 | 7 | 7.600 | -0.600 | 49.43 | 2.28 |
| I6 | 2 | 0.125 0.630 0.603 | 7 | 7.527 | -0.527 | 50.06 | 2.29 |
| I7 | 2 | 0.665 0.118 0.189 | 7 | 7.543 | -0.543 | 46.89 | 2.24 |
| I8 | 2 | 0.196 0.130 0.555 | 7 | 7.593 | -0.593 | 48.13 | 2.26 |
| I9 | 2 | 0.198 0.126 0.309 | 7 | 7.525 | -0.525 | 48.25 | 2.26 |
| I10 | 2 | 0.913 0.376 0.124 | 7 | 7.540 | -0.540 | 47.23 | 2.24 |
| I11 | 2 | 0.672 0.128 0.430 | 7 | 7.596 | -0.596 | 47.98 | 2.25 |
| I12 | 2 | 0.403 0.370 0.520 | 7 | 7.597 | -0.597 | 47.72 | 2.25 |
| I13 | 2 | 0.177 0.118 0.025 | 7 | 7.545 | -0.545 | 47.19 | 2.24 |
| I14 | 2 | 0.294 0.874 0.086 | 7 | 7.527 | -0.527 | 48.67 | 2.26 |
| I15 | 2 | 0.620 0.630 0.994 | 7 | 7.527 | -0.527 | 50.02 | 2.29 |
| I16 | 2 | 0.095 0.631 0.116 | 7 | 7.597 | -0.597 | 47.84 | 2.25 |

For an error bar the charges were found again in r²SCAN with lighter settings: 500 eV, a 2×1×1 mesh, a grid of 90×180×216 points and no rVV10.

```
* Integrated atomic properties
# Integrable properties 1 to 4
# Id   cp   ncp   Name  Z   mult     Volume            Pop             Lap          electrons
  1    1    1      Sc   21  --   7.89163933E+01  1.85649491E+01 -4.06399917E+00  9.21407870E+00
  2    2    2      Sc   21  --   7.88500253E+01  1.89886058E+01 -8.71145865E-01  9.22490147E+00
  3    3    3      Sc   21  --   7.89902366E+01  1.93974002E+01 -1.11588516E+00  9.21355202E+00
  4    4    4      Sc   21  --   7.87372102E+01  1.82623767E+01 -1.06510593E-01  9.22576155E+00
  5    5    3      Sc   21  --   7.89902366E+01  1.93974002E+01 -1.11588516E+00  9.21355202E+00
  6    6    4      Sc   21  --   7.87372102E+01  1.82623767E+01 -1.06510593E-01  9.22576155E+00
  7    7    1      Sc   21  --   7.89163933E+01  1.85649491E+01 -4.06399917E+00  9.21407870E+00
  8    8    2      Sc   21  --   7.88500253E+01  1.89886058E+01 -8.71145865E-01  9.22490147E+00
  9    9    5      Sn   50  --   1.70325542E+02  4.88966733E+01 -1.75027080E-01  1.30320838E+01
  10   10   6      Sn   50  --   1.70925217E+02  4.65036248E+01  1.38910065E+00  1.30309575E+01
  11   11   6      Sn   50  --   1.70925217E+02  4.65036248E+01  1.38910065E+00  1.30309575E+01
  12   12   5      Sn   50  --   1.70325542E+02  4.88966733E+01 -1.75027080E-01  1.30320838E+01
  13   13   7      I    53  --   3.18227423E+02  5.07302448E+01 -1.28368846E+01  7.54028017E+00
  14   14   8      I    53  --   3.24248545E+02  5.17423148E+01 -4.93621061E+00  7.59424225E+00
  15   15   9      I    53  --   3.33827218E+02  5.31269902E+01 -6.80006101E-01  7.60035872E+00
  16   16   10     I    53  --   3.23731862E+02  5.15781306E+01  2.74751851E+00  7.59841957E+00
  17   17   11     I    53  --   3.33330357E+02  8.88558431E+01  3.14883807E+01  7.60020796E+00
  18   18   12     I    53  --   3.37903207E+02  5.15916006E+01 -3.77311354E+01  7.52751406E+00
  19   19   13     I    53  --   3.16209523E+02  5.32269637E+01  3.01112799E-01  7.54455366E+00
  20   20   12     I    53  --   3.37903207E+02  5.15916006E+01 -3.77311354E+01  7.52751406E+00
  21   21   14     I    53  --   3.24856992E+02  5.10569846E+01  1.95002381E+00  7.59406629E+00
  22   22   15     I    53  --   3.25242630E+02  5.53257569E+01 -1.23456868E+01  7.52488856E+00
  23   23   7      I    53  --   3.18227423E+02  5.07302448E+01 -1.28368846E+01  7.54028017E+00
  24   24   14     I    53  --   3.24856992E+02  5.10569846E+01  1.95002381E+00  7.59406629E+00
  25   25   16     I    53  --   3.18589335E+02  5.30185662E+01 -3.34845905E+00  7.54156810E+00
  26   26   17     I    53  --   3.23683919E+02  5.22281168E+01  4.78414639E+00  7.59605828E+00
  27   27   18     I    53  --   3.21893159E+02  5.06624221E+01  2.47701676E+00  7.59701652E+00
  28   28   8      I    53  --   3.24248545E+02  5.17423148E+01 -4.93621061E+00  7.59424225E+00
  29   29   19     I    53  --   3.18179463E+02  5.35438015E+01  1.01533922E+00  7.54579288E+00
  30   30   11     I    53  --   3.33330357E+02  8.88558431E+01  3.14883806E+01  7.60020796E+00
  31   31   10     I    53  --   3.23731862E+02  5.15781306E+01  2.74751851E+00  7.59841957E+00
  32   32   18     I    53  --   3.21893159E+02  5.06624221E+01  2.47701676E+00  7.59701652E+00
  33   33   20     I    53  --   3.28457167E+02  4.99571104E+01 -2.19837984E+00  7.52845092E+00
  34   34   20     I    53  --   3.28457167E+02  4.99571104E+01 -2.19837984E+00  7.52845092E+00
  35   35   16     I    53  --   3.18589335E+02  5.30185662E+01 -3.34845905E+00  7.54156810E+00
  36   36   13     I    53  --   3.16209523E+02  5.32269637E+01  3.01112800E-01  7.54455366E+00
  37   37   9      I    53  --   3.33827218E+02  5.31269902E+01 -6.80006101E-01  7.60035872E+00
  38   38   21     I    53  --   3.37304276E+02  5.13310308E+01  2.22024727E+00  7.52773262E+00
  39   39   15     I    53  --   3.25242630E+02  5.53257569E+01 -1.23456868E+01  7.52488856E+00
  40   40   21     I    53  --   3.37304276E+02  5.13310308E+01  2.22024727E+00  7.52773262E+00
  41   41   17     I    53  --   3.23683919E+02  5.22281168E+01  4.78414639E+00  7.59605828E+00
  42   42   22     I    53  --   3.22699213E+02  5.03299421E+01  3.20364442E+01  7.59751268E+00
  43   43   19     I    53  --   3.18179463E+02  5.35438015E+01  1.01533922E+00  7.54579288E+00
  44   44   22     I    53  --   3.22699213E+02  5.03299421E+01  3.20364442E+01  7.59751268E+00
------------------------------------------------------------------------------------------------
  Sum                            1.17302578E+04  2.07783890E+03 -2.05488959E-11  3.67999997E+02
```

critic2 took 13.7 s, reading the grids included, with 16 threads (AMD EPYC).

Then they were found with those settings in the hybrid HSE06.

```
       N       E                     dE             d eps       ncg     rms          rms(c)
DAV:   1    -0.214588988461E+03   -0.21459E+03   -0.91605E+00  1552   0.141E+01    0.165E+00
DAV:   2    -0.214715485162E+03   -0.12650E+00   -0.16832E+00  1856   0.637E+00    0.151E+00
DAV:   3    -0.214691869607E+03    0.23616E-01   -0.26038E-01  1744   0.323E+00    0.110E+00
DAV:   4    -0.214693172756E+03   -0.13031E-02   -0.82649E-02  1664   0.159E+00    0.820E-01
DAV:   5    -0.214695871732E+03   -0.26990E-02   -0.22343E-02  1448   0.111E+00    0.640E-01
DAV:   6    -0.214696065523E+03   -0.19379E-03   -0.60084E-03  1096   0.600E-01    0.494E-01
DAV:   7    -0.214695823883E+03    0.24164E-03   -0.16112E-03   784   0.412E-01    0.375E-01
DAV:   8    -0.214695866082E+03   -0.42199E-04   -0.26337E-03   816   0.402E-01    0.285E-01
DAV:   9    -0.214695922128E+03   -0.56046E-04   -0.10638E-03   752   0.364E-01    0.216E-01
DAV:  10    -0.214695994699E+03   -0.72571E-04   -0.98499E-04   752   0.404E-01    0.164E-01
DAV:  11    -0.214696089710E+03   -0.95012E-04   -0.10066E-03   728   0.345E-01    0.124E-01
DAV:  12    -0.214696195899E+03   -0.10619E-03   -0.93671E-04   728   0.394E-01    0.940E-02
DAV:  13    -0.214696303804E+03   -0.10790E-03   -0.90385E-04   728   0.323E-01    0.714E-02
DAV:  14    -0.214696405136E+03   -0.10133E-03   -0.80209E-04   728   0.369E-01
   1 F= -.21469641E+03 E0= -.21469641E+03  d E =-.135922E-10
```

```
* Integrated atomic properties
# Integrable properties 1 to 4
# Id   cp   ncp   Name  Z   mult     Volume            Pop             Lap          electrons
  1    1    1      Sc   21  --   7.84684772E+01  1.85144300E+01 -3.32493606E+00  9.16385812E+00
  2    2    2      Sc   21  --   7.83695559E+01  1.89363363E+01 -8.84493900E-01  9.17291574E+00
  3    3    3      Sc   21  --   7.85394352E+01  1.93469241E+01 -1.08547897E+00  9.16331831E+00
  4    4    4      Sc   21  --   7.82577505E+01  1.82100383E+01 -9.78056995E-02  9.17377695E+00
  5    5    3      Sc   21  --   7.85398639E+01  1.93469118E+01 -1.08568341E+00  9.16330704E+00
  6    6    4      Sc   21  --   7.82570506E+01  1.82099714E+01 -9.80904627E-02  9.17371929E+00
  7    7    1      Sc   21  --   7.84698163E+01  1.85144698E+01 -3.32359309E+00  9.16385760E+00
  8    8    2      Sc   21  --   7.83694039E+01  1.89362702E+01 -8.84561471E-01  9.17291758E+00
  9    9    5      Sn   50  --   1.69177222E+02  4.88628679E+01  1.07021393E-01  1.29983632E+01
  10   10   6      Sn   50  --   1.69774846E+02  4.64696535E+01  1.36070005E+00  1.29971723E+01
  11   11   6      Sn   50  --   1.69775430E+02  4.64696381E+01  1.36002949E+00  1.29971600E+01
  12   12   5      Sn   50  --   1.69178111E+02  4.88628825E+01  1.05997112E-01  1.29983903E+01
  13   13   7      I    53  --   3.18761155E+02  5.07504242E+01 -1.30345877E+01  7.56031312E+00
  14   14   8      I    53  --   3.24355264E+02  5.17589998E+01 -3.99383377E+00  7.61069139E+00
  15   15   9      I    53  --   3.33972549E+02  5.31432034E+01 -8.34517249E-01  7.61653913E+00
  16   16   10     I    53  --   3.23843184E+02  5.15941105E+01  3.05058790E+00  7.61423847E+00
  17   17   11     I    53  --   3.33483960E+02  8.88720223E+01  3.17588462E+01  7.61643215E+00
  18   18   12     I    53  --   3.38219778E+02  5.16070570E+01 -3.85715275E+01  7.54303439E+00
  19   19   13     I    53  --   3.16777824E+02  5.32474688E+01 -3.52736704E-01  7.56490876E+00
  20   20   12     I    53  --   3.38220473E+02  5.16070470E+01 -3.85717471E+01  7.54304275E+00
  21   21   14     I    53  --   3.24985423E+02  5.10737956E+01  1.36691883E+00  7.61068684E+00
  22   22   15     I    53  --   3.25510096E+02  5.53418014E+01 -1.23001247E+01  7.54080264E+00
  23   23   7      I    53  --   3.18763346E+02  5.07503549E+01 -1.30287696E+01  7.56031977E+00
  24   24   14     I    53  --   3.24984423E+02  5.10737498E+01  1.36678631E+00  7.61065376E+00
  25   25   16     I    53  --   3.19130774E+02  5.30389344E+01 -3.14357184E+00  7.56182168E+00
  26   26   17     I    53  --   3.23802771E+02  5.22443450E+01  5.12787688E+00  7.61211641E+00
  27   27   18     I    53  --   3.21908145E+02  5.06782295E+01  2.41024282E+00  7.61259972E+00
  28   28   8      I    53  --   3.24355696E+02  5.17589957E+01 -3.99792453E+00  7.61069295E+00
  29   29   19     I    53  --   3.18718121E+02  5.35637821E+01  9.55977459E-01  7.56567341E+00
  30   30   11     I    53  --   3.33485518E+02  8.88719741E+01  3.17428873E+01  7.61644750E+00
  31   31   10     I    53  --   3.23844580E+02  5.15941683E+01  3.04879113E+00  7.61428618E+00
  32   32   18     I    53  --   3.21908201E+02  5.06782581E+01  2.41022318E+00  7.61262994E+00
  33   33   20     I    53  --   3.28708556E+02  4.99726977E+01 -2.11582858E+00  7.54393994E+00
  34   34   20     I    53  --   3.28708105E+02  4.99726995E+01 -2.11594652E+00  7.54395121E+00
  35   35   16     I    53  --   3.19131829E+02  5.30389079E+01 -3.14377733E+00  7.56182984E+00
  36   36   13     I    53  --   3.16778336E+02  5.32474619E+01 -3.53205602E-01  7.56490272E+00
  37   37   9      I    53  --   3.33972723E+02  5.31431303E+01 -8.34167799E-01  7.61654940E+00
  38   38   21     I    53  --   3.37640233E+02  5.13468679E+01  2.35640313E+00  7.54361922E+00
  39   39   15     I    53  --   3.25510150E+02  5.53418092E+01 -1.23039131E+01  7.54083032E+00
  40   40   21     I    53  --   3.37639328E+02  5.13468200E+01  2.35750475E+00  7.54360504E+00
  41   41   17     I    53  --   3.23804808E+02  5.22444151E+01  5.12724504E+00  7.61216814E+00
  42   42   22     I    53  --   3.22718474E+02  5.03457257E+01  3.12570983E+01  7.61311716E+00
  43   43   19     I    53  --   3.18717023E+02  5.35638600E+01  9.56725703E-01  7.56565780E+00
  44   44   22     I    53  --   3.22720018E+02  5.03457542E+01  3.12529598E+01  7.61313829E+00
------------------------------------------------------------------------------------------------
  Sum                            1.17302578E+04  2.07783927E+03  6.39488462E-12  3.67999997E+02
```

The error bar is the root of the sum of the squares of the two changes in each element's mean. It covers the settings and the choice between these two functionals, and not the choice of how to divide space.

| Element | First run (e) | Lighter settings (e) | HSE06 (e) | ± |
| --- | --- | --- | --- | --- |
| Sc | +1.780 | +1.780 | +1.832 | 0.051 |
| Sn | +0.964 | +0.968 | +1.002 | 0.034 |
| I | -0.566 | -0.566 | -0.583 | 0.017 |

Hirshfeld's rule divides space otherwise. It shares the density at each point among the atoms in proportion to their free, neutral densities, and usually gives smaller charges. Here it was applied to the smooth valence density of the first run.

```
* Integrated atomic properties
# Integrable properties 1 to 4
# Id   cp   ncp   Name  Z   mult     Volume            Pop             Lap          electrons
  1    1    1      Sc   21  --   1.98058209E+02  2.65407473E+01  2.09226060E+00  1.07036737E+01
  2    2    2      Sc   21  --   1.95848808E+02  2.01514066E+01  2.18302495E+00  1.07264047E+01
  3    3    3      Sc   21  --   1.97595509E+02  2.25098664E+01  2.13804363E+00  1.07027660E+01
  4    4    4      Sc   21  --   1.95407548E+02  2.04643818E+01  2.17601009E+00  1.07269456E+01
  5    5    3      Sc   21  --   1.97595509E+02  2.25098664E+01  2.13804363E+00  1.07027660E+01
  6    6    4      Sc   21  --   1.95407548E+02  2.04643818E+01  2.17601009E+00  1.07269456E+01
  7    7    1      Sc   21  --   1.98058209E+02  2.65407473E+01  2.09226060E+00  1.07036737E+01
  8    8    2      Sc   21  --   1.95848808E+02  2.01514066E+01  2.18302495E+00  1.07264047E+01
  9    9    5      Sn   50  --   2.40329675E+02  4.78256408E+01  1.02454088E+00  1.37400058E+01
  10   10   6      Sn   50  --   2.40279346E+02  4.85139043E+01  1.02303404E+00  1.37381798E+01
  11   11   6      Sn   50  --   2.40279346E+02  4.85139043E+01  1.02303404E+00  1.37381798E+01
  12   12   5      Sn   50  --   2.40329675E+02  4.78256408E+01  1.02454088E+00  1.37400058E+01
  13   13   7      I    53  --   2.79958652E+02  5.13119958E+01 -6.68548828E-01  7.09414657E+00
  14   14   8      I    53  --   2.84661716E+02  5.14320250E+01 -7.07607675E-01  7.09818778E+00
  15   15   9      I    53  --   2.93792424E+02  5.17259149E+01 -7.05051543E-01  7.10496200E+00
  16   16   10     I    53  --   2.84803406E+02  5.14397044E+01 -7.01870602E-01  7.10336282E+00
  17   17   11     I    53  --   2.93321963E+02  5.23141373E+01 -7.01684829E-01  7.10470038E+00
  18   18   12     I    53  --   3.01546382E+02  5.11664520E+01 -5.82938226E-01  7.11403609E+00
  19   19   13     I    53  --   2.77354488E+02  5.57068027E+01 -6.65542892E-01  7.10033107E+00
  20   20   12     I    53  --   3.01546382E+02  5.11664520E+01 -5.82938226E-01  7.11403609E+00
  21   21   14     I    53  --   2.85395601E+02  5.54644064E+01 -7.03430813E-01  7.09789873E+00
  22   22   15     I    53  --   2.89824937E+02  5.10319188E+01 -5.84129569E-01  7.11167355E+00
  23   23   7      I    53  --   2.79958652E+02  5.13119958E+01 -6.68548828E-01  7.09414657E+00
  24   24   14     I    53  --   2.85395601E+02  5.54644064E+01 -7.03430813E-01  7.09789873E+00
  25   25   16     I    53  --   2.80245103E+02  5.13304676E+01 -6.69861509E-01  7.09547671E+00
  26   26   17     I    53  --   2.84762812E+02  5.08535532E+01 -7.08808448E-01  7.10025701E+00
  27   27   18     I    53  --   2.84324596E+02  5.12792111E+01 -7.04812973E-01  7.10204188E+00
  28   28   8      I    53  --   2.84661716E+02  5.14320250E+01 -7.07607675E-01  7.09818778E+00
  29   29   19     I    53  --   2.79207038E+02  5.43797653E+01 -6.65369816E-01  7.10164195E+00
  30   30   11     I    53  --   2.93321963E+02  5.23141373E+01 -7.01684829E-01  7.10470038E+00
  31   31   10     I    53  --   2.84803406E+02  5.14397044E+01 -7.01870602E-01  7.10336282E+00
  32   32   18     I    53  --   2.84324596E+02  5.12792111E+01 -7.04812973E-01  7.10204188E+00
  33   33   20     I    53  --   2.92741324E+02  5.13177322E+01 -5.82554615E-01  7.11703252E+00
  34   34   20     I    53  --   2.92741324E+02  5.13177322E+01 -5.82554615E-01  7.11703252E+00
  35   35   16     I    53  --   2.80245103E+02  5.13304676E+01 -6.69861509E-01  7.09547671E+00
  36   36   13     I    53  --   2.77354488E+02  5.57068027E+01 -6.65542892E-01  7.10033107E+00
  37   37   9      I    53  --   2.93792424E+02  5.17259149E+01 -7.05051543E-01  7.10496200E+00
  38   38   21     I    53  --   3.00825269E+02  5.17847966E+01 -5.84161419E-01  7.11400465E+00
  39   39   15     I    53  --   2.89824937E+02  5.10319188E+01 -5.84129569E-01  7.11167355E+00
  40   40   21     I    53  --   3.00825269E+02  5.17847966E+01 -5.84161419E-01  7.11400465E+00
  41   41   17     I    53  --   2.84762812E+02  5.08535532E+01 -7.08808448E-01  7.10025701E+00
  42   42   22     I    53  --   2.84844109E+02  5.15097951E+01 -7.00540433E-01  7.10227109E+00
  43   43   19     I    53  --   2.79207038E+02  5.43797653E+01 -6.65369816E-01  7.10164195E+00
  44   44   22     I    53  --   2.84844109E+02  5.15097951E+01 -7.00540433E-01  7.10227109E+00
------------------------------------------------------------------------------------------------
  Sum                            1.17302578E+04  2.04010925E+03 -5.44956968E-10  3.68000001E+02
```

critic2 took 34.1 s, reading the grids included, with 16 threads (Intel(R) Xeon(R) Processor @ 2.80GHz).

| Element | Valence | Mean N | Hirshfeld charge (e) | Bader charge (e) |
| --- | --- | --- | --- | --- |
| Sc | 11 | 10.715 | +0.285 | +1.780 |
| Sn | 14 | 13.739 | +0.261 | +0.964 |
| I | 7 | 7.104 | -0.104 | -0.566 |

The nominal charges are oxidation states that were assumed with the composition, and not calculated, so they need not be this structure's. Against them the mean Bader charges are Sc +1.78 for +3 (59%), Sn +0.96 for +2 (48%) and I -0.57 for -1 (57%).

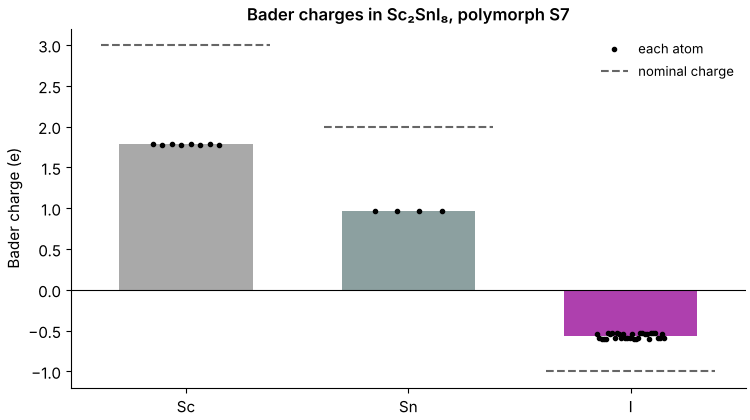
The Bader charge of each atom (dots) and each element's mean (bars), with the assumed nominal charges (dashed).

Neighbours are pairs with no third atom in the sphere that they span, and within 1.2 times either atom's nearest distance, with each distance scaled by the two covalent radii. A contact with under a fifth of the density of the densest one between the same elements is left out, as is one whose line dips twice. Along each pair's straight line the density of all electrons was interpolated, and its least value found. That lies close to the bond critical point of an unbent bond. It is low where closed shells touch, and higher where electrons are shared. Its place divides the distance into two radii.

| Pair | Distance (Å) | In the cell | Least density (e/Å³) | First radius (Å) | Second radius (Å) |
| --- | --- | --- | --- | --- | --- |
| Sc4–I12 | 2.877 | 2 | 0.264 | 1.24 | 1.64 |
| Sc2–I16 | 2.881 | 2 | 0.262 | 1.24 | 1.64 |
| Sc4–I11 | 2.883 | 2 | 0.261 | 1.24 | 1.64 |
| Sc2–I4 | 2.886 | 2 | 0.259 | 1.24 | 1.65 |
| Sc1–I8 | 2.887 | 2 | 0.260 | 1.24 | 1.65 |
| Sc1–I4 | 2.888 | 2 | 0.259 | 1.24 | 1.65 |
| Sc3–I2 | 2.888 | 2 | 0.260 | 1.24 | 1.65 |
| Sc1–I16 | 2.889 | 2 | 0.258 | 1.24 | 1.65 |
| Sc3–I11 | 2.889 | 2 | 0.258 | 1.24 | 1.65 |
| Sc3–I12 | 2.890 | 2 | 0.258 | 1.24 | 1.65 |
| Sc4–I9 | 2.891 | 2 | 0.258 | 1.24 | 1.65 |
| Sc2–I14 | 2.893 | 2 | 0.256 | 1.24 | 1.65 |
| Sc4–I7 | 2.893 | 2 | 0.253 | 1.24 | 1.65 |
| Sc1–I5 | 2.894 | 2 | 0.257 | 1.24 | 1.65 |
| Sc3–I3 | 2.896 | 2 | 0.256 | 1.25 | 1.65 |
| Sc2–I15 | 2.897 | 2 | 0.254 | 1.25 | 1.65 |
| Sc2–I13 | 2.900 | 2 | 0.250 | 1.25 | 1.65 |
| Sc1–I2 | 2.903 | 2 | 0.252 | 1.25 | 1.65 |
| Sc2–I10 | 2.903 | 2 | 0.248 | 1.25 | 1.65 |
| Sc4–I6 | 2.904 | 2 | 0.251 | 1.25 | 1.66 |
| Sc3–I8 | 2.905 | 2 | 0.251 | 1.25 | 1.66 |
| Sc4–I1 | 2.905 | 2 | 0.247 | 1.25 | 1.66 |
| Sc1–I3 | 2.909 | 2 | 0.249 | 1.25 | 1.66 |
| Sc3–I5 | 2.909 | 2 | 0.249 | 1.25 | 1.66 |
| Sn2–I6 | 2.994 | 2 | 0.278 | 1.38 | 1.62 |
| Sn2–I9 | 2.997 | 2 | 0.276 | 1.38 | 1.62 |
| Sn1–I14 | 2.998 | 2 | 0.276 | 1.38 | 1.62 |
| Sn1–I15 | 2.998 | 2 | 0.276 | 1.38 | 1.62 |
| Sn2–I1 | 3.122 | 2 | 0.224 | 1.44 | 1.69 |
| Sn1–I13 | 3.126 | 2 | 0.223 | 1.44 | 1.69 |
| Sn1–I10 | 3.132 | 2 | 0.220 | 1.44 | 1.69 |
| Sn2–I7 | 3.148 | 2 | 0.215 | 1.45 | 1.70 |
| Sn2–I10 | 3.369 | 2 | 0.151 | 1.58 | 1.79 |
| Sn1–I1 | 3.378 | 2 | 0.149 | 1.59 | 1.79 |
| Sn1–I7 | 3.390 | 2 | 0.146 | 1.59 | 1.80 |
| Sn2–I13 | 3.411 | 2 | 0.141 | 1.60 | 1.81 |

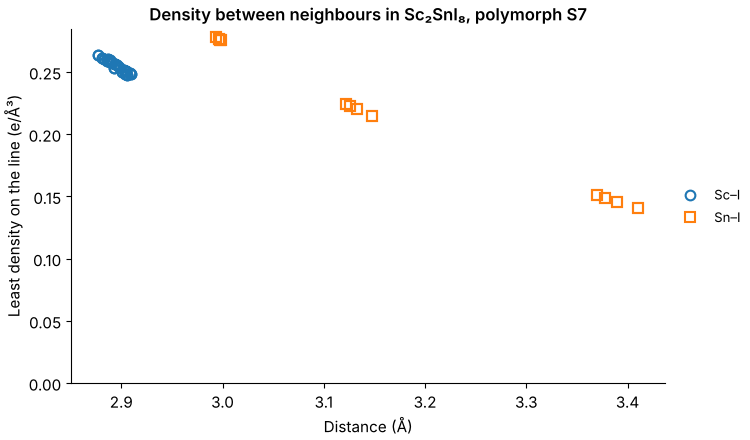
The least electron density on the straight line between each pair of neighbours, against their distance.

This is the density in e/Å³ along the densest contact of each pair of elements, against the share of the way from the first atom to the second.

| Share | Sc–I, 2.88 Å | Sn–I, 2.99 Å |
| --- | --- | --- |
| 0.15 | 7.04 | 17.2 |
| 0.20 | 3.91 | 6.15 |
| 0.25 | 1.76 | 2.08 |
| 0.30 | 0.765 | 0.842 |
| 0.35 | 0.388 | 0.452 |
| 0.40 | 0.275 | 0.317 |
| 0.45 | 0.27 | 0.278 |
| 0.50 | 0.32 | 0.295 |
| 0.55 | 0.412 | 0.356 |
| 0.60 | 0.554 | 0.469 |
| 0.65 | 0.765 | 0.653 |
| 0.70 | 1.14 | 0.976 |
| 0.75 | 2.16 | 1.81 |
| 0.80 | 6.27 | 5.15 |
| 0.85 | 20.9 | 18.2 |

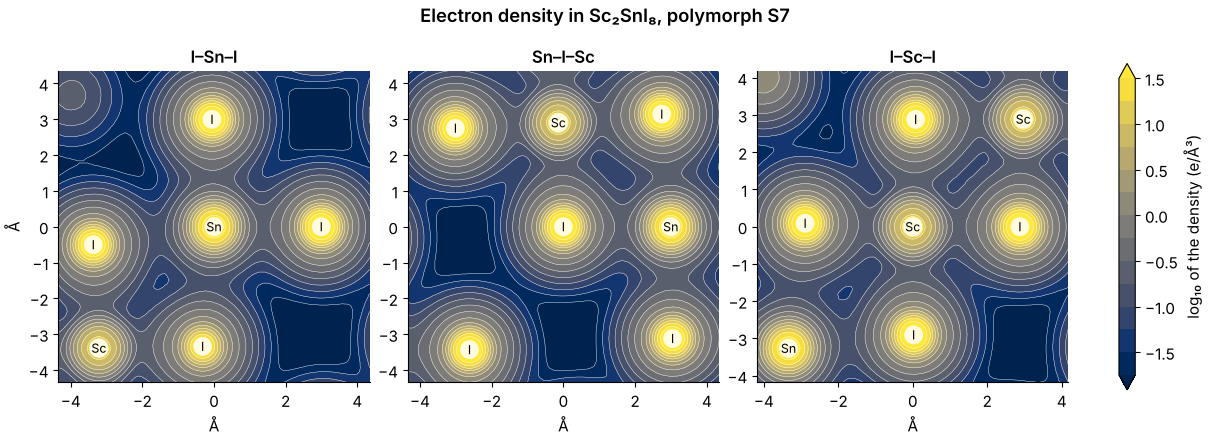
The density of all electrons in planes through I–Sn–I, Sn–I–Sc and I–Sc–I, with contours a quarter of a decade apart. Atoms within 0.35 Å of a plane are labelled.

The electron localisation function, ELF, is near 1 where electrons pair, 0.5 in a uniform gas, and near 0 between closed shells. It was found from the smooth valence orbitals on a grid of 48×96×108 points, so it is only qualitative near a nucleus, and means nothing inside the cores. These are its values along the same lines.

| Share | Sc–I | Sn–I |
| --- | --- | --- |
| 0.25 | 0.80 | 0.24 |
| 0.30 | 0.51 | 0.32 |
| 0.35 | 0.21 | 0.30 |
| 0.40 | 0.17 | 0.30 |
| 0.45 | 0.37 | 0.41 |
| 0.50 | 0.70 | 0.56 |
| 0.55 | 0.83 | 0.71 |
| 0.60 | 0.87 | 0.80 |
| 0.65 | 0.88 | 0.84 |
| 0.70 | 0.87 | 0.84 |
| 0.75 | 0.83 | 0.82 |

| Pair | Mean ELF where the density is least |
| --- | --- |
| Sc–I | 0.25 |
| Sn–I | 0.36 |

Its maxima above 0.6 that lie over 0.45 Å from every nucleus mark bonding pairs, lone pairs, or the closed outer shell of an anion or a cation. One this close to a heavy atom can lie inside its core. In a void with almost no density the function is unreliable. Those over 0.5 Å beyond the nearest atom's covalent radius aren't listed. This is the highest beside each site.

| Nearest site | ELF | Fractional position | Distance (Å) | Next nearest | Its distance (Å) |
| --- | --- | --- | --- | --- | --- |
| I6 | 0.91 | 0.146 0.573 0.611 | 0.95 | Sc4 | 3.32 |
| I15 | 0.91 | 0.354 0.427 0.056 | 0.96 | Sc2 | 3.28 |
| I9 | 0.91 | 0.125 0.146 0.361 | 0.99 | Sn2 | 3.29 |
| I14 | 0.91 | 0.354 0.865 0.130 | 0.94 | Sc2 | 3.30 |
| I12 | 0.91 | 0.729 0.635 0.481 | 0.98 | Sc4 | 3.34 |
| I16 | 0.91 | 0.229 0.635 0.120 | 0.99 | Sc1 | 3.33 |
| I4 | 0.91 | 0.688 0.865 0.213 | 1.02 | Sc1 | 3.31 |
| I11 | 0.91 | 0.396 0.938 0.593 | 0.99 | I2 | 3.32 |
| I3 | 0.91 | 0.562 0.635 0.194 | 0.99 | Sc1 | 3.33 |
| I2 | 0.91 | 0.375 0.875 0.287 | 0.98 | Sc3 | 3.37 |
| I8 | 0.91 | 0.125 0.135 0.509 | 0.99 | Sc1 | 3.31 |
| I5 | 0.91 | 0.062 0.635 0.407 | 1.01 | Sc3 | 3.34 |
| I1 | 0.91 | 0.375 0.438 0.324 | 0.94 | I12 | 3.32 |
| I13 | 0.91 | 0.208 0.052 0.991 | 0.97 | I7 | 3.25 |
| I7 | 0.91 | 0.312 0.948 0.824 | 0.95 | I4 | 3.26 |
| I10 | 0.91 | 0.875 0.438 0.130 | 0.96 | I16 | 3.36 |
| Sc1 | 0.88 | 0.896 0.729 0.278 | 0.55 | I3 | 2.36 |
| Sc3 | 0.88 | 0.604 0.271 0.602 | 0.56 | I5 | 2.36 |
| Sc2 | 0.88 | 0.021 0.271 0.991 | 0.56 | I10 | 2.35 |
| Sc4 | 0.88 | 0.500 0.271 0.343 | 0.56 | I1 | 2.36 |

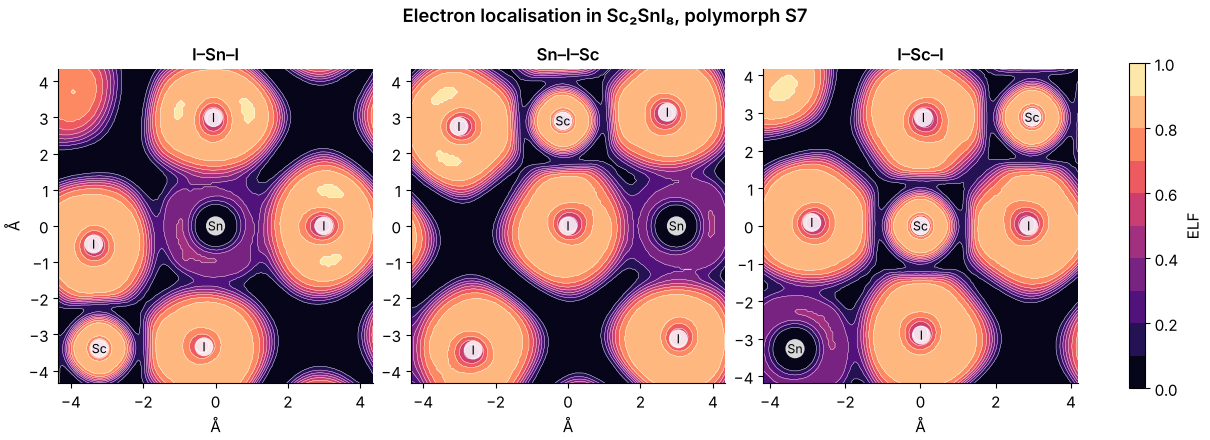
The electron localisation function of the valence electrons in planes through I–Sn–I, Sn–I–Sc and I–Sc–I. Atoms within 0.35 Å of a plane are labelled, and values inside their cores mean nothing. Any specks or ragged edges where the density is low are numerical noise.

VASP averages an electron's electrostatic energy in the smooth density over a small sphere round each nucleus. Between atoms of one element, a lower energy tends to bind the core electrons more tightly. It isn't a core level, which also feels exchange and correlation, and the true shape of the atom's own shells inside its sphere. So calculated core levels can split by more or less. These are VASP's values in eV, with the atoms in order of atomic number.

```
 average (electrostatic) potential at core
       1-106.0068       2-105.9238       3-106.0173       4-105.9089       5-106.0173
       6-105.9089       7-106.0068       8-105.9238       9 -83.2991      10 -83.3055
      11 -83.3055      12 -83.2991      13 -97.6936      14 -97.5021      15 -97.4964
      16 -97.5038      17 -97.4964      18 -97.4554      19 -97.6828      20 -97.4554
      21 -97.5018      22 -97.4495      23 -97.6936      24 -97.5018      25 -97.6868
      26 -97.5026      27 -97.4910      28 -97.5021      29 -97.6957      30 -97.4964
      31 -97.5038      32 -97.4910      33 -97.4598      34 -97.4598      35 -97.6868
      36 -97.6828      37 -97.4964      38 -97.4553      39 -97.4495      40 -97.4553
      41 -97.5026      42 -97.4904      43 -97.6957      44 -97.4904
```

| Site | Energy at the core (eV) | Below the element's mean (eV) | Madelung potential of the Bader charges (V) | Of the nominal charges (V) |
| --- | --- | --- | --- | --- |
| Sc1 | -106.007 | +0.04 | -11.12 | -18.95 |
| Sc2 | -105.924 | -0.04 | -10.88 | -18.48 |
| Sc3 | -106.017 | +0.05 | -11.10 | -18.94 |
| Sc4 | -105.909 | -0.06 | -11.00 | -18.80 |
| Sn1 | -83.299 | 0.00 | -5.64 | -11.19 |
| Sn2 | -83.305 | 0.00 | -5.69 | -11.33 |
| I1 | -97.694 | +0.16 | +4.95 | +9.47 |
| I2 | -97.502 | -0.03 | +5.22 | +8.40 |
| I3 | -97.496 | -0.04 | +5.38 | +8.79 |
| I4 | -97.504 | -0.03 | +5.29 | +8.61 |
| I5 | -97.496 | -0.04 | +5.36 | +8.72 |
| I6 | -97.455 | -0.08 | +3.93 | +7.43 |
| I7 | -97.683 | +0.15 | +4.98 | +9.52 |
| I8 | -97.502 | -0.03 | +5.18 | +8.35 |
| I9 | -97.450 | -0.09 | +4.04 | +7.62 |
| I10 | -97.687 | +0.15 | +5.00 | +9.59 |
| I11 | -97.503 | -0.03 | +5.21 | +8.40 |
| I12 | -97.491 | -0.04 | +5.32 | +8.61 |
| I13 | -97.696 | +0.16 | +5.21 | +10.01 |
| I14 | -97.460 | -0.08 | +4.31 | +8.22 |
| I15 | -97.455 | -0.08 | +3.99 | +7.60 |
| I16 | -97.490 | -0.04 | +5.36 | +8.74 |

The Madelung potentials are Ewald sums over point charges at the other nuclei. A higher one binds electrons more tightly, but it leaves out the atom's own charge and the shapes of its neighbours, so it need not follow small shifts. Their energy, E = ½ Σ qV, is -3.05 eV per atom with the Bader charges and -9.29 with the nominal ones.

## Thermal expansion and heat capacity of polymorph S7

The phonons here are calculated in the learned interatomic potential that was used for the structure search.

A harmonic crystal doesn't expand. A real one does because its frequencies change with strain, so that straining it can lower the phonons' free energy at the cost of some elastic energy. Two routes are taken. The first expands to first order about the static structure, which gives every direction. The second finds the least of the free energy over several volumes, which also gives the bulk modulus against temperature, but it keeps the static shape of the cell at each volume. Neither includes the change of frequency that the phonons' own amplitudes bring.

### Polymorph S7

The structure (P-1, 44 atoms) was taken from DFT and relaxed again in the learned potential, since phonons need a structure at rest in the forces that are used. Its volume went from 39.506 to 38.404 Å³ per atom, a change of −2.8%, and the furthest that an atom moved within the cell was 0.042 Å. The conventional cell is then a = 7.330, b = 15.038 and c = 16.991 Å, with α = 64.9°, β = 90.0° and γ = 85.8°.

The force constants come from moving each of the 44 atoms of the primitive cell by ±0.02 Å along three axes, in a supercell of 1232 atoms whose shortest repeat is 37.0 Å. On a mesh of 12×6×6 wave vectors, which avoids Γ, the frequencies reach 8.06 THz and average 3.00 THz. As interpolated, the lowest is imaginary, at 0.14i THz, and the 0.03% of the modes that are imaginary or under 0.1 THz are left out of every sum.

The softest interpolated modes were calculated again in supercells that hold their wave vectors, which are given in the conventional cell's reciprocal axes.

| q | Atoms in the supercell | Lowest mode as interpolated (THz) | Calculated directly (THz) |
| --- | --- | --- | --- |
| (0, 1/5, −1/10) | 440 | 0.17i | 0.19 |
| (0, 1/8, −1/8) | 352 | 0.15i | 0.16 |

The mesh's modes are spread as follows, per atom of the crystal. Each mode is divided among the elements by their shares of its kinetic energy.

| Frequency (THz) | All | Sc | Sn | I |
| --- | --- | --- | --- | --- |
| 0.00 to 0.27 | 0.0047 | 0.0003 | 0.0005 | 0.0039 |
| 0.27 to 0.54 | 0.0331 | 0.0022 | 0.0036 | 0.0273 |
| 0.54 to 0.81 | 0.1492 | 0.0065 | 0.0198 | 0.1229 |
| 0.81 to 1.07 | 0.1553 | 0.0066 | 0.0170 | 0.1317 |
| 1.07 to 1.34 | 0.2037 | 0.0072 | 0.0162 | 0.1803 |
| 1.34 to 1.61 | 0.2027 | 0.0079 | 0.0137 | 0.1811 |
| 1.61 to 1.88 | 0.2507 | 0.0130 | 0.0198 | 0.2179 |
| 1.88 to 2.15 | 0.2352 | 0.0121 | 0.0284 | 0.1947 |
| 2.15 to 2.42 | 0.2084 | 0.0130 | 0.0151 | 0.1803 |
| 2.42 to 2.69 | 0.1743 | 0.0098 | 0.0099 | 0.1547 |
| 2.69 to 2.95 | 0.1820 | 0.0011 | 0.0069 | 0.1741 |
| 2.95 to 3.22 | 0.2095 | 0.0015 | 0.0066 | 0.2014 |
| 3.22 to 3.49 | 0.0957 | 0.0017 | 0.0298 | 0.0643 |
| 3.49 to 3.76 | 0.2424 | 0.0029 | 0.0271 | 0.2125 |
| 3.76 to 4.03 | 0.0979 | 0.0033 | 0.0430 | 0.0516 |
| 4.03 to 4.30 | 0.0093 | 0.0003 | 0.0047 | 0.0042 |
| 5.10 to 5.37 | 0.0572 | 0.0451 | 0.0013 | 0.0108 |
| 5.37 to 5.64 | 0.0337 | 0.0259 | 0.0016 | 0.0062 |
| 5.64 to 5.91 | 0.0058 | 0.0048 | 0.0001 | 0.0009 |
| 5.91 to 6.18 | 0.0697 | 0.0574 | 0.0010 | 0.0112 |
| 6.18 to 6.45 | 0.0543 | 0.0448 | 0.0018 | 0.0077 |
| 6.45 to 6.71 | 0.0954 | 0.0791 | 0.0029 | 0.0134 |
| 6.71 to 6.98 | 0.0400 | 0.0336 | 0.0009 | 0.0055 |
| 6.98 to 7.25 | 0.0452 | 0.0394 | 0.0003 | 0.0056 |
| 7.25 to 7.52 | 0.0913 | 0.0799 | 0.0005 | 0.0110 |
| 7.52 to 7.79 | 0.0368 | 0.0321 | 0.0002 | 0.0046 |
| 7.79 to 8.06 | 0.0160 | 0.0137 | 0.0001 | 0.0021 |

#### Heat capacity and entropy

With x = hν/kT, a mode adds k·x²eˣ/(eˣ − 1)² to the heat capacity, k[x/(eˣ − 1) − ln(1 − e⁻ˣ)] to the entropy, and hν/2 + kT ln(1 − e⁻ˣ) to the free energy. These are averaged over the mesh, and given per atom. The mean square frequency is 12.71 THz², which corresponds to a Debye temperature of (h/k)·√(5⟨ν²⟩/3) = 221 K.

| T (K) | Free energy (meV) | Energy (meV) | Entropy (k) | Cv (k) | Cv (J/(g K)) |
| --- | --- | --- | --- | --- | --- |
| 0 | 18.62 | 18.62 | 0.0000 | 0.0000 | 0.0000 |
| 30 | 18.05 | 19.72 | 0.6462 | 1.0761 | 0.0804 |
| 40 | 17.34 | 20.82 | 1.0089 | 1.4473 | 0.1082 |
| 50 | 16.32 | 22.19 | 1.3638 | 1.7322 | 0.1295 |
| 75 | 12.49 | 26.47 | 2.1635 | 2.1970 | 0.1642 |
| 100 | 7.09 | 31.52 | 2.8350 | 2.4607 | 0.1839 |
| 125 | 0.35 | 37.00 | 3.4025 | 2.6192 | 0.1957 |
| 150 | −7.52 | 42.76 | 3.8896 | 2.7193 | 0.2032 |
| 200 | −26.07 | 54.75 | 4.6892 | 2.8315 | 0.2116 |
| 250 | −47.70 | 67.08 | 5.3278 | 2.8885 | 0.2159 |
| 300 | −71.82 | 79.61 | 5.8576 | 2.9210 | 0.2183 |
| 350 | −98.06 | 92.24 | 6.3095 | 2.9411 | 0.2198 |
| 400 | −126.11 | 104.94 | 6.7031 | 2.9544 | 0.2208 |
| 450 | −155.76 | 117.69 | 7.0516 | 2.9636 | 0.2215 |
| 500 | −186.83 | 130.47 | 7.3643 | 2.9702 | 0.2220 |
| 600 | −252.69 | 156.11 | 7.9066 | 2.9789 | 0.2226 |
| 700 | −322.86 | 181.81 | 8.3663 | 2.9842 | 0.2230 |
| 800 | −396.71 | 207.54 | 8.7650 | 2.9877 | 0.2233 |
| 900 | −473.79 | 233.29 | 9.1170 | 2.9901 | 0.2234 |
| 1000 | −553.73 | 259.07 | 9.4322 | 2.9918 | 0.2236 |

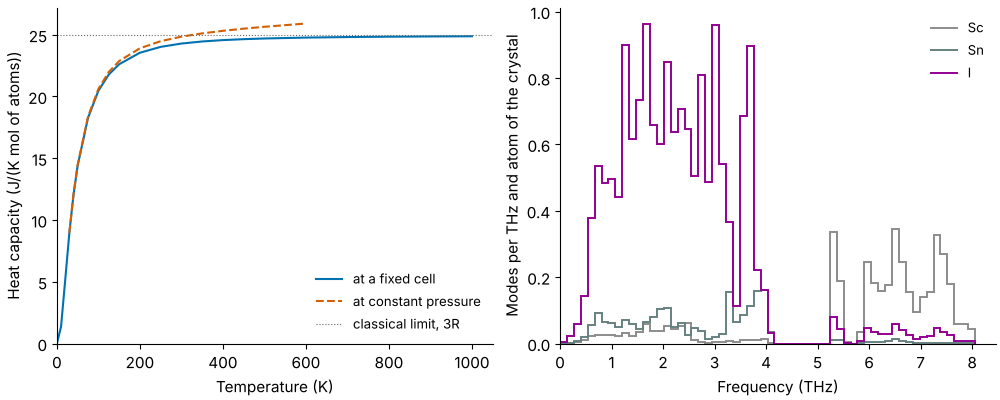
The lattice's heat capacity in S7 (left), and the density of the phonons from which it comes, divided among the elements by their shares of each mode's kinetic energy (right). The curve at constant pressure ends before the strain from warming passes 1.7% in the mean or 3% in one direction.

#### Stiffness

The cell was strained by ±0.6% in each of the six Voigt directions, with shears as engineering strains, and its atoms were relaxed each time. x, y and z are the Cartesian axes in which the conventional cell's unit vectors are a = (−1.000, 0.000, 0.000), b = (−0.074, 0.997, 0.000), c = (0.000, 0.426, −0.905). Stresses are in GPa, and positive in tension.

| Strain | xx | yy | zz | yz | xz | xy | Energy (meV/atom) | Largest shift (Å) |
| --- | --- | --- | --- | --- | --- | --- | --- | --- |
| +xx | 0.174 | 0.038 | 0.052 | −0.009 | 0.000 | 0.005 | 0.128 | 0.017 |
| −xx | −0.182 | −0.040 | −0.054 | 0.010 | 0.000 | −0.005 | 0.133 | 0.017 |
| +yy | 0.037 | 0.113 | 0.055 | 0.004 | 0.004 | −0.005 | 0.085 | 0.016 |
| −yy | −0.041 | −0.127 | −0.058 | −0.004 | −0.004 | 0.005 | 0.092 | 0.016 |
| +zz | 0.050 | 0.054 | 0.161 | −0.033 | −0.006 | −0.002 | 0.119 | 0.020 |
| −zz | −0.054 | −0.059 | −0.169 | 0.034 | 0.006 | 0.002 | 0.121 | 0.020 |
| +yz | −0.010 | 0.003 | −0.035 | 0.049 | −0.003 | 0.003 | 0.038 | 0.011 |
| −yz | 0.009 | −0.004 | 0.033 | −0.050 | 0.003 | −0.003 | 0.038 | 0.011 |
| +xz | −0.001 | 0.004 | −0.006 | −0.003 | 0.049 | −0.009 | 0.037 | 0.012 |
| −xz | 0.000 | −0.005 | 0.006 | 0.003 | −0.049 | 0.009 | 0.037 | 0.012 |
| +xy | 0.005 | −0.006 | −0.003 | 0.003 | −0.009 | 0.037 | 0.029 | 0.013 |
| −xy | −0.005 | 0.004 | 0.002 | −0.004 | 0.009 | −0.037 | 0.029 | 0.014 |

Each column of the stiffness is the difference between two such stresses over 0.012. So C₁₁ = (0.174 − (−0.182))/0.012 = 29.7 GPa. Making the matrix symmetric and giving it the relaxed structure's symmetry changes no entry by more than 0.1 GPa.

| C (GPa) | xx | yy | zz | yz | xz | xy |
| --- | --- | --- | --- | --- | --- | --- |
| xx | 29.7 | 6.5 | 8.8 | −1.5 | 0.0 | 0.9 |
| yy | 6.5 | 20.0 | 9.4 | 0.6 | 0.7 | −0.8 |
| zz | 8.8 | 9.4 | 27.5 | −5.6 | −1.0 | −0.4 |
| yz | −1.5 | 0.6 | −5.6 | 8.3 | −0.4 | 0.5 |
| xz | 0.0 | 0.7 | −1.0 | −0.4 | 8.1 | −1.5 |
| xy | 0.9 | −0.8 | −0.4 | 0.5 | −1.5 | 6.2 |

Its least eigenvalue is 5.3 GPa, so it resists every strain. Its inverse is the compliance S, and one over the sum of S's upper left nine entries is the static bulk modulus under even pressure, 13.3 GPa.

#### Grüneisen parameters

The force constants were calculated again in each of the twelve strained cells. A mode with eigenvector e and angular frequency ω then has γᵢ = −⟨e|∂D/∂εᵢ|e⟩/(2ω²) = −∂ln ω/∂εᵢ, where D is the dynamical matrix, and its volume parameter is the mean of γ along x, y and z. The optical modes at Γ are these. Modes within 0.005 THz share their mean. No separate long-range electric term is added to the phonons, so the splitting of longitudinal from transverse optical modes is missing at Γ and rough near it.

| Mode | THz | Mostly | γ xx | γ yy | γ zz | γ volume |
| --- | --- | --- | --- | --- | --- | --- |
| 4 | 0.46 | I 82% | 2.22 | 5.38 | 3.46 | 3.68 |
| 5 | 0.50 | I 82% | 0.14 | 6.87 | 3.85 | 3.62 |
| 6 | 0.54 | I 82% | 4.68 | 2.05 | 1.72 | 2.82 |
| 7 | 0.58 | I 82% | 4.11 | 2.52 | 3.34 | 3.32 |
| 8 | 0.67 | I 85% | 3.22 | 2.14 | 2.48 | 2.61 |
| 9 | 0.68 | I 87% | 2.58 | 2.48 | 2.57 | 2.55 |
| 10 | 0.69 | I 85% | 3.51 | 4.68 | 2.27 | 3.49 |
| 11 | 0.76 | I 85% | 2.27 | 3.65 | 3.46 | 3.13 |
| 12 | 0.84 | I 87% | 1.30 | 3.65 | 2.87 | 2.61 |
| 13 | 0.88 | I 90% | 1.53 | 4.25 | 2.94 | 2.91 |
| 14 | 0.93 | I 81% | 0.07 | 0.70 | 2.40 | 1.06 |
| 15 | 1.00 | I 76% | 0.20 | 1.31 | 2.03 | 1.18 |
| 16 | 1.05 | I 81% | 2.25 | 6.74 | 3.42 | 4.14 |
| 17 | 1.16 | I 87% | 1.07 | 0.91 | 2.66 | 1.54 |
| 18 | 1.18 | I 93% | 1.61 | 1.63 | 2.39 | 1.88 |
| 19 | 1.26 | I 90% | 1.00 | 1.82 | 2.25 | 1.69 |
| 20 | 1.26 | I 91% | 1.32 | 2.02 | 2.26 | 1.86 |
| 21 | 1.29 | I 89% | 1.26 | 0.94 | 0.67 | 0.96 |
| 22 | 1.30 | I 89% | 1.24 | 1.20 | 1.59 | 1.34 |
| 23 | 1.30 | I 93% | 1.24 | 1.20 | 1.59 | 1.34 |
| 24 | 1.34 | I 90% | 1.22 | 1.30 | 0.91 | 1.14 |
| 25 | 1.35 | I 95% | 1.23 | 1.37 | 1.49 | 1.37 |
| 26 | 1.36 | I 97% | 1.23 | 1.37 | 1.49 | 1.37 |
| 27 | 1.44 | I 82% | 0.85 | 1.28 | 2.60 | 1.58 |
| 28 | 1.44 | I 80% | 0.85 | 1.28 | 2.60 | 1.58 |
| 29 | 1.51 | I 92% | 0.88 | 0.49 | 2.02 | 1.13 |
| 30 | 1.53 | I 91% | 1.37 | 0.61 | 1.47 | 1.15 |
| 31 | 1.54 | I 90% | 1.55 | 0.96 | 1.38 | 1.30 |
| 32 | 1.54 | I 92% | 1.55 | 0.96 | 1.38 | 1.30 |
| 33 | 1.57 | I 93% | 0.75 | 1.39 | 1.53 | 1.22 |
| 34 | 1.63 | I 92% | 1.13 | 1.30 | 1.68 | 1.37 |
| 35 | 1.67 | I 92% | 1.36 | 0.97 | 1.09 | 1.14 |
| 36 | 1.68 | I 89% | 1.36 | 0.97 | 1.09 | 1.14 |
| 37 | 1.69 | I 93% | 2.00 | 1.18 | 1.12 | 1.44 |
| 38 | 1.74 | I 91% | 1.72 | 1.17 | 0.52 | 1.14 |
| 39 | 1.76 | I 78% | 1.81 | 1.27 | 1.11 | 1.40 |
| 40 | 1.76 | I 98% | 1.81 | 1.27 | 1.11 | 1.40 |
| 41 | 1.79 | I 86% | 1.46 | 0.75 | 0.80 | 1.00 |
| 42 | 1.81 | I 76% | 1.28 | 1.00 | 1.16 | 1.15 |
| 43 | 1.90 | I 77% | 1.18 | 1.62 | 2.18 | 1.66 |
| 44 | 1.93 | I 70% | 1.20 | 1.60 | 2.15 | 1.65 |
| 45 | 1.97 | I 83% | 1.79 | 1.07 | 1.51 | 1.45 |
| 46 | 1.99 | I 84% | 1.80 | 0.95 | 1.61 | 1.45 |
| 47 | 2.02 | I 75% | 1.27 | 0.88 | 1.86 | 1.33 |
| 48 | 2.03 | I 79% | 1.04 | 0.63 | 1.34 | 1.00 |
| 49 | 2.06 | I 77% | 1.28 | 0.93 | 1.95 | 1.39 |
| 50 | 2.07 | I 75% | 1.19 | 1.00 | 1.99 | 1.39 |
| 51 | 2.08 | I 93% | 1.06 | 0.81 | 0.94 | 0.94 |
| 52 | 2.09 | I 92% | 1.06 | 0.92 | 1.08 | 1.02 |
| 53 | 2.11 | I 86% | 0.30 | 0.65 | 1.27 | 0.74 |
| 54 | 2.13 | I 90% | 0.72 | 0.98 | 1.54 | 1.08 |
| 55 | 2.18 | I 82% | 1.04 | 0.93 | 1.86 | 1.27 |
| 56 | 2.22 | I 84% | 1.05 | 1.27 | 1.75 | 1.36 |
| 57 | 2.29 | I 86% | 0.31 | 0.61 | 0.22 | 0.38 |
| 58 | 2.30 | I 83% | 0.39 | 0.63 | 0.46 | 0.49 |
| 59 | 2.31 | I 91% | 0.79 | 1.05 | 0.46 | 0.77 |
| 60 | 2.32 | I 85% | 0.74 | 0.64 | 1.34 | 0.90 |
| 61 | 2.37 | I 81% | 0.44 | 0.90 | 1.46 | 0.93 |
| 62 | 2.37 | I 76% | 0.44 | 0.90 | 1.46 | 0.93 |
| 63 | 2.42 | I 91% | 0.78 | 1.33 | 0.93 | 1.02 |
| 64 | 2.44 | I 88% | 0.56 | 0.87 | 0.52 | 0.65 |
| 65 | 2.48 | I 88% | 0.24 | 0.51 | 0.30 | 0.35 |
| 66 | 2.51 | I 88% | 0.32 | 0.53 | 0.60 | 0.48 |
| 67 | 2.55 | I 89% | 0.21 | 0.18 | 0.27 | 0.22 |
| 68 | 2.55 | I 88% | 0.21 | 0.18 | 0.27 | 0.22 |
| 69 | 2.67 | I 95% | 0.43 | 0.65 | 0.36 | 0.48 |
| 70 | 2.67 | I 97% | 0.43 | 0.65 | 0.36 | 0.48 |
| 71 | 2.70 | I 82% | 1.01 | 0.78 | 0.75 | 0.85 |
| 72 | 2.71 | I 96% | 1.07 | 0.69 | 0.60 | 0.78 |
| 73 | 2.73 | I 91% | 1.01 | 0.70 | 0.70 | 0.80 |
| 74 | 2.74 | I 88% | 0.91 | 0.79 | 0.79 | 0.83 |
| 75 | 2.74 | I 93% | 0.91 | 0.79 | 0.79 | 0.83 |
| 76 | 2.75 | I 93% | 0.71 | 0.60 | 0.61 | 0.64 |
| 77 | 2.77 | I 99% | 0.87 | 0.46 | 0.50 | 0.61 |
| 78 | 2.77 | I 96% | 0.87 | 0.46 | 0.50 | 0.61 |
| 79 | 2.98 | I 98% | 1.13 | 0.45 | 0.48 | 0.69 |
| 80 | 2.99 | I 99% | 1.32 | 0.44 | 0.36 | 0.71 |
| 81 | 3.00 | I 93% | 0.75 | 0.52 | 0.87 | 0.71 |
| 82 | 3.00 | I 97% | 0.75 | 0.52 | 0.87 | 0.71 |
| 83 | 3.01 | I 97% | 0.90 | 0.63 | 0.72 | 0.75 |
| 84 | 3.02 | I 91% | 0.90 | 0.63 | 0.72 | 0.75 |
| 85 | 3.03 | I 97% | 0.90 | 0.42 | 1.06 | 0.79 |
| 86 | 3.06 | I 98% | 1.32 | 0.47 | 0.34 | 0.71 |
| 87 | 3.07 | I 99% | 1.32 | 0.47 | 0.34 | 0.71 |
| 88 | 3.13 | I 98% | 1.34 | 0.70 | 0.33 | 0.79 |
| 89 | 3.14 | I 66% | 0.86 | 0.65 | 0.34 | 0.62 |
| 90 | 3.15 | I 67% | 0.83 | 0.52 | 0.53 | 0.63 |
| 91 | 3.23 | I 71% | 0.96 | 0.75 | 0.42 | 0.71 |
| 92 | 3.25 | I 73% | 0.67 | 0.50 | 0.59 | 0.59 |
| 93 | 3.51 | I 51% | 0.76 | 0.53 | 0.75 | 0.68 |
| 94 | 3.54 | I 55% | 0.71 | 0.50 | 0.80 | 0.67 |
| 95 | 3.56 | I 94% | 0.56 | 0.37 | 0.30 | 0.41 |
| 96 | 3.60 | I 96% | 0.53 | 0.54 | 0.39 | 0.49 |
| 97 | 3.61 | I 94% | 0.43 | 0.45 | 0.47 | 0.45 |
| 98 | 3.61 | I 95% | 0.43 | 0.45 | 0.47 | 0.45 |
| 99 | 3.63 | I 91% | 0.47 | 0.54 | 0.52 | 0.51 |
| 100 | 3.65 | I 89% | 0.63 | 0.61 | 0.73 | 0.66 |
| 101 | 3.65 | I 64% | 0.63 | 0.61 | 0.73 | 0.66 |
| 102 | 3.65 | I 65% | 0.73 | 0.57 | 0.75 | 0.68 |
| 103 | 3.71 | I 100% | 0.51 | 0.27 | 0.49 | 0.42 |
| 104 | 3.72 | I 99% | 0.46 | 0.31 | 0.49 | 0.42 |
| 105 | 3.86 | I 66% | 0.35 | 0.14 | 0.21 | 0.24 |
| 106 | 3.87 | I 63% | 0.46 | 0.10 | 0.29 | 0.28 |
| 107 | 3.90 | I 53% | 0.35 | 0.20 | 0.23 | 0.26 |
| 108 | 3.92 | I 54% | 0.37 | 0.28 | 0.19 | 0.28 |
| 109 | 5.24 | Sc 81% | 0.83 | 0.36 | 0.46 | 0.55 |
| 110 | 5.26 | Sc 81% | 0.86 | 0.36 | 0.45 | 0.56 |
| 111 | 5.33 | Sc 79% | 1.00 | 0.25 | 0.54 | 0.60 |
| 112 | 5.33 | Sc 79% | 1.00 | 0.25 | 0.54 | 0.60 |
| 113 | 5.86 | Sc 83% | 0.24 | 0.47 | 0.65 | 0.46 |
| 114 | 5.86 | Sc 83% | 0.24 | 0.47 | 0.65 | 0.46 |
| 115 | 6.21 | Sc 83% | 0.68 | 0.29 | 0.38 | 0.45 |
| 116 | 6.25 | Sc 82% | 0.63 | 0.31 | 0.44 | 0.46 |
| 117 | 6.27 | Sc 82% | 0.65 | 0.35 | 0.46 | 0.49 |
| 118 | 6.27 | Sc 84% | 0.65 | 0.35 | 0.46 | 0.49 |
| 119 | 6.33 | Sc 83% | 0.51 | 0.28 | 0.42 | 0.40 |
| 120 | 6.34 | Sc 84% | 0.48 | 0.32 | 0.41 | 0.40 |
| 121 | 6.55 | Sc 82% | 0.68 | 0.18 | 0.42 | 0.43 |
| 122 | 6.58 | Sc 82% | 0.62 | 0.24 | 0.39 | 0.41 |
| 123 | 6.60 | Sc 82% | 0.65 | 0.22 | 0.51 | 0.46 |
| 124 | 6.65 | Sc 81% | 0.74 | 0.23 | 0.47 | 0.48 |
| 125 | 7.09 | Sc 87% | 0.29 | 0.37 | 0.55 | 0.40 |
| 126 | 7.09 | Sc 87% | 0.29 | 0.37 | 0.55 | 0.40 |
| 127 | 7.30 | Sc 88% | 0.30 | 0.33 | 0.49 | 0.38 |
| 128 | 7.33 | Sc 88% | 0.33 | 0.29 | 0.59 | 0.40 |
| 129 | 7.44 | Sc 88% | 0.27 | 0.25 | 0.68 | 0.40 |
| 130 | 7.48 | Sc 87% | 0.25 | 0.33 | 0.66 | 0.41 |
| 131 | 7.66 | Sc 87% | 0.64 | 0.07 | 0.45 | 0.39 |
| 132 | 8.00 | Sc 85% | 0.60 | 0.08 | 0.51 | 0.40 |

Over the whole mesh, with the branches numbered by frequency at each wave vector:

| Branch | Range (THz) | Mean γ | Its standard deviation | Heat capacity at 300 K (k) | Mostly |
| --- | --- | --- | --- | --- | --- |
| 1 | 0.14i to 0.69 | 2.87 | 1.92 | 0.958 | I 82% |
| 2 | 0.10 to 0.71 | 2.37 | 0.57 | 0.999 | I 83% |
| 3 | 0.20 to 0.73 | 2.53 | 0.56 | 0.999 | I 83% |
| 4 | 0.43 to 0.76 | 2.40 | 0.43 | 0.999 | I 82% |
| 5 | 0.48 to 0.79 | 2.44 | 0.41 | 0.999 | I 82% |
| 6 | 0.53 to 0.81 | 2.36 | 0.40 | 0.999 | I 82% |
| 7 | 0.57 to 0.86 | 2.34 | 0.46 | 0.999 | I 82% |
| 8 | 0.58 to 0.88 | 2.35 | 0.49 | 0.999 | I 83% |
| 9 | 0.61 to 0.92 | 2.17 | 0.47 | 0.999 | I 84% |
| 10 | 0.69 to 0.95 | 2.28 | 0.52 | 0.998 | I 85% |
| 11 | 0.73 to 1.01 | 2.27 | 0.50 | 0.998 | I 85% |
| 12 | 0.80 to 1.04 | 2.25 | 0.42 | 0.998 | I 86% |
| 13 | 0.83 to 1.08 | 2.15 | 0.68 | 0.998 | I 85% |
| 14 | 0.89 to 1.11 | 1.87 | 0.54 | 0.998 | I 85% |
| 15 | 0.92 to 1.15 | 1.91 | 0.66 | 0.998 | I 85% |
| 16 | 0.97 to 1.18 | 1.83 | 0.51 | 0.998 | I 84% |
| 17 | 0.99 to 1.22 | 1.75 | 0.23 | 0.997 | I 86% |
| 18 | 1.02 to 1.22 | 1.82 | 0.31 | 0.997 | I 87% |
| 19 | 1.18 to 1.25 | 1.49 | 0.25 | 0.997 | I 89% |
| 20 | 1.20 to 1.28 | 1.49 | 0.20 | 0.997 | I 89% |
| 21 | 1.23 to 1.38 | 1.21 | 0.24 | 0.997 | I 89% |
| 22 | 1.25 to 1.41 | 1.23 | 0.19 | 0.996 | I 89% |
| 23 | 1.28 to 1.42 | 1.29 | 0.17 | 0.996 | I 90% |
| 24 | 1.30 to 1.42 | 1.35 | 0.16 | 0.996 | I 90% |
| 25 | 1.31 to 1.45 | 1.39 | 0.15 | 0.996 | I 89% |
| 26 | 1.33 to 1.46 | 1.34 | 0.15 | 0.996 | I 89% |
| 27 | 1.35 to 1.48 | 1.36 | 0.16 | 0.996 | I 88% |
| 28 | 1.36 to 1.50 | 1.34 | 0.18 | 0.996 | I 88% |
| 29 | 1.41 to 1.53 | 1.25 | 0.15 | 0.995 | I 89% |
| 30 | 1.44 to 1.54 | 1.24 | 0.12 | 0.995 | I 88% |
| 31 | 1.53 to 1.59 | 1.23 | 0.09 | 0.995 | I 92% |
| 32 | 1.55 to 1.62 | 1.23 | 0.13 | 0.995 | I 92% |
| 33 | 1.56 to 1.66 | 1.14 | 0.12 | 0.995 | I 90% |
| 34 | 1.58 to 1.68 | 1.15 | 0.11 | 0.994 | I 90% |
| 35 | 1.60 to 1.72 | 1.13 | 0.12 | 0.994 | I 90% |
| 36 | 1.61 to 1.74 | 1.17 | 0.14 | 0.994 | I 89% |
| 37 | 1.63 to 1.79 | 1.19 | 0.12 | 0.994 | I 89% |
| 38 | 1.64 to 1.80 | 1.19 | 0.11 | 0.994 | I 89% |
| 39 | 1.67 to 1.82 | 1.15 | 0.11 | 0.994 | I 87% |
| 40 | 1.69 to 1.84 | 1.20 | 0.13 | 0.994 | I 87% |
| 41 | 1.70 to 1.86 | 1.28 | 0.18 | 0.993 | I 84% |
| 42 | 1.73 to 1.87 | 1.28 | 0.19 | 0.993 | I 84% |
| 43 | 1.73 to 1.91 | 1.41 | 0.25 | 0.993 | I 80% |
| 44 | 1.75 to 1.94 | 1.42 | 0.24 | 0.993 | I 79% |
| 45 | 1.80 to 1.97 | 1.34 | 0.23 | 0.992 | I 84% |
| 46 | 1.83 to 2.01 | 1.38 | 0.22 | 0.992 | I 83% |
| 47 | 1.85 to 2.02 | 1.25 | 0.18 | 0.992 | I 82% |
| 48 | 1.87 to 2.04 | 1.26 | 0.23 | 0.992 | I 83% |
| 49 | 1.95 to 2.08 | 1.13 | 0.26 | 0.991 | I 84% |
| 50 | 1.96 to 2.10 | 1.16 | 0.28 | 0.991 | I 83% |
| 51 | 1.99 to 2.11 | 1.32 | 0.22 | 0.991 | I 82% |
| 52 | 2.01 to 2.14 | 1.40 | 0.23 | 0.991 | I 83% |
| 53 | 2.03 to 2.16 | 1.19 | 0.24 | 0.991 | I 85% |
| 54 | 2.06 to 2.18 | 1.17 | 0.24 | 0.990 | I 85% |
| 55 | 2.08 to 2.20 | 1.19 | 0.23 | 0.990 | I 86% |
| 56 | 2.09 to 2.25 | 1.17 | 0.23 | 0.990 | I 86% |
| 57 | 2.16 to 2.31 | 0.76 | 0.24 | 0.989 | I 87% |
| 58 | 2.18 to 2.33 | 0.84 | 0.17 | 0.989 | I 88% |
| 59 | 2.20 to 2.35 | 0.80 | 0.16 | 0.989 | I 88% |
| 60 | 2.23 to 2.36 | 0.87 | 0.15 | 0.989 | I 88% |
| 61 | 2.26 to 2.38 | 0.85 | 0.17 | 0.988 | I 85% |
| 62 | 2.29 to 2.40 | 0.83 | 0.14 | 0.988 | I 86% |
| 63 | 2.32 to 2.42 | 0.83 | 0.14 | 0.988 | I 86% |
| 64 | 2.34 to 2.46 | 0.86 | 0.17 | 0.988 | I 87% |
| 65 | 2.42 to 2.54 | 0.50 | 0.11 | 0.987 | I 88% |
| 66 | 2.45 to 2.55 | 0.52 | 0.12 | 0.987 | I 88% |
| 67 | 2.48 to 2.56 | 0.48 | 0.12 | 0.987 | I 88% |
| 68 | 2.50 to 2.57 | 0.56 | 0.14 | 0.987 | I 88% |
| 69 | 2.58 to 2.66 | 0.70 | 0.15 | 0.985 | I 91% |
| 70 | 2.59 to 2.69 | 0.73 | 0.13 | 0.985 | I 91% |
| 71 | 2.60 to 2.71 | 0.85 | 0.05 | 0.985 | I 89% |
| 72 | 2.61 to 2.72 | 0.87 | 0.08 | 0.985 | I 91% |
| 73 | 2.72 to 2.79 | 0.61 | 0.10 | 0.984 | I 96% |
| 74 | 2.73 to 2.80 | 0.61 | 0.07 | 0.984 | I 96% |
| 75 | 2.74 to 2.82 | 0.62 | 0.06 | 0.984 | I 96% |
| 76 | 2.75 to 2.85 | 0.65 | 0.05 | 0.983 | I 96% |
| 77 | 2.77 to 2.92 | 0.62 | 0.04 | 0.983 | I 96% |
| 78 | 2.78 to 2.93 | 0.64 | 0.05 | 0.983 | I 96% |
| 79 | 2.92 to 2.99 | 0.64 | 0.05 | 0.982 | I 96% |
| 80 | 2.93 to 2.99 | 0.67 | 0.04 | 0.982 | I 96% |
| 81 | 2.94 to 3.01 | 0.68 | 0.06 | 0.981 | I 97% |
| 82 | 2.98 to 3.04 | 0.71 | 0.04 | 0.981 | I 98% |
| 83 | 3.00 to 3.08 | 0.74 | 0.04 | 0.981 | I 98% |
| 84 | 3.02 to 3.11 | 0.78 | 0.04 | 0.980 | I 98% |
| 85 | 3.03 to 3.14 | 0.69 | 0.07 | 0.980 | I 98% |
| 86 | 3.05 to 3.16 | 0.69 | 0.07 | 0.980 | I 98% |
| 87 | 3.07 to 3.19 | 0.64 | 0.04 | 0.979 | I 97% |
| 88 | 3.10 to 3.20 | 0.67 | 0.05 | 0.979 | I 97% |
| 89 | 3.16 to 3.32 | 0.66 | 0.05 | 0.978 | I 69% |
| 90 | 3.18 to 3.33 | 0.68 | 0.07 | 0.978 | I 68% |
| 91 | 3.21 to 3.37 | 0.68 | 0.07 | 0.977 | I 70% |
| 92 | 3.25 to 3.47 | 0.66 | 0.05 | 0.976 | I 67% |
| 93 | 3.46 to 3.59 | 0.44 | 0.11 | 0.974 | I 70% |
| 94 | 3.46 to 3.59 | 0.46 | 0.12 | 0.974 | I 71% |
| 95 | 3.54 to 3.60 | 0.42 | 0.03 | 0.973 | I 92% |
| 96 | 3.57 to 3.62 | 0.44 | 0.02 | 0.973 | I 94% |
| 97 | 3.59 to 3.66 | 0.44 | 0.04 | 0.973 | I 91% |
| 98 | 3.61 to 3.67 | 0.46 | 0.03 | 0.972 | I 92% |
| 99 | 3.62 to 3.68 | 0.46 | 0.03 | 0.972 | I 93% |
| 100 | 3.63 to 3.69 | 0.47 | 0.03 | 0.972 | I 94% |
| 101 | 3.64 to 3.74 | 0.47 | 0.10 | 0.972 | I 81% |
| 102 | 3.66 to 3.75 | 0.51 | 0.12 | 0.971 | I 77% |
| 103 | 3.70 to 3.81 | 0.38 | 0.08 | 0.971 | I 82% |
| 104 | 3.70 to 3.85 | 0.40 | 0.05 | 0.970 | I 75% |
| 105 | 3.84 to 3.90 | 0.35 | 0.06 | 0.969 | I 57% |
| 106 | 3.86 to 3.92 | 0.37 | 0.07 | 0.968 | I 56% |
| 107 | 3.90 to 4.01 | 0.37 | 0.05 | 0.967 | Sn 48% |
| 108 | 3.94 to 4.16 | 0.37 | 0.03 | 0.966 | Sn 50% |
| 109 | 5.24 to 5.38 | 0.50 | 0.03 | 0.942 | Sc 79% |
| 110 | 5.25 to 5.41 | 0.51 | 0.04 | 0.941 | Sc 78% |
| 111 | 5.33 to 5.46 | 0.53 | 0.05 | 0.940 | Sc 78% |
| 112 | 5.33 to 5.52 | 0.52 | 0.05 | 0.940 | Sc 77% |
| 113 | 5.84 to 6.10 | 0.47 | 0.04 | 0.928 | Sc 83% |
| 114 | 5.91 to 6.20 | 0.46 | 0.04 | 0.926 | Sc 83% |
| 115 | 5.98 to 6.24 | 0.45 | 0.04 | 0.924 | Sc 83% |
| 116 | 6.02 to 6.29 | 0.47 | 0.03 | 0.923 | Sc 82% |
| 117 | 6.24 to 6.53 | 0.41 | 0.05 | 0.917 | Sc 83% |
| 118 | 6.27 to 6.58 | 0.42 | 0.04 | 0.916 | Sc 83% |
| 119 | 6.30 to 6.62 | 0.42 | 0.04 | 0.915 | Sc 83% |
| 120 | 6.36 to 6.65 | 0.41 | 0.03 | 0.914 | Sc 83% |
| 121 | 6.48 to 6.68 | 0.40 | 0.03 | 0.912 | Sc 83% |
| 122 | 6.54 to 6.80 | 0.39 | 0.04 | 0.910 | Sc 83% |
| 123 | 6.60 to 7.02 | 0.38 | 0.04 | 0.907 | Sc 84% |
| 124 | 6.68 to 7.09 | 0.39 | 0.04 | 0.904 | Sc 85% |
| 125 | 6.99 to 7.30 | 0.42 | 0.03 | 0.898 | Sc 87% |
| 126 | 7.07 to 7.34 | 0.39 | 0.03 | 0.896 | Sc 87% |
| 127 | 7.21 to 7.36 | 0.38 | 0.02 | 0.894 | Sc 87% |
| 128 | 7.28 to 7.43 | 0.39 | 0.02 | 0.892 | Sc 87% |
| 129 | 7.39 to 7.54 | 0.42 | 0.02 | 0.889 | Sc 88% |
| 130 | 7.43 to 7.61 | 0.42 | 0.02 | 0.888 | Sc 88% |
| 131 | 7.48 to 7.98 | 0.40 | 0.03 | 0.884 | Sc 87% |
| 132 | 7.51 to 8.06 | 0.40 | 0.02 | 0.881 | Sc 86% |

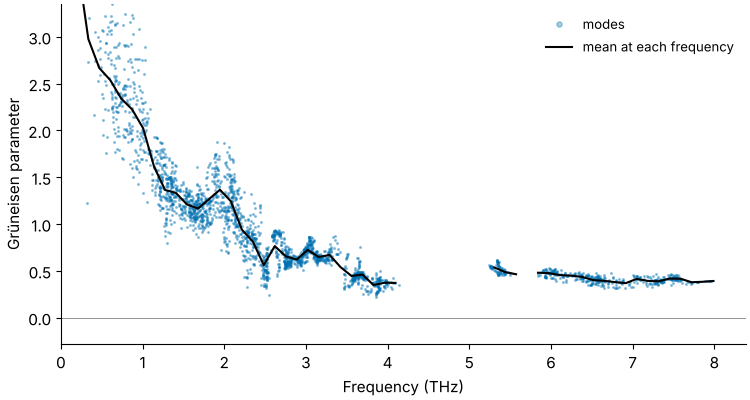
The volume Grüneisen parameters of 2,500 modes of S7 picked at random from the mesh, of which 9 lie outside the plot. A positive one softens as the crystal swells. Modes with a negative one hold 0.0% of the heat capacity at 300 K.

#### Expansion to first order

Warming at a fixed cell builds up a thermal pressure, positive in compression, whose slope with temperature is Σ c·γᵢ/V over the modes, where c is a mode's heat capacity. Letting the cell yield turns that into α = S·Σ c·γ/V. At 300 K, Cv = 2.9210 k per atom and V = 38.404 Å³ per atom, so Cv/V = 1.0501 MPa/K.

| Direction | γ, weighted by heat capacity | Thermal pressure's slope (MPa/K) | α (10⁻⁶/K) |
| --- | --- | --- | --- |
| xx | 0.975 | 1.024 | 20.72 |
| yy | 0.955 | 1.003 | 31.71 |
| zz | 1.071 | 1.124 | 24.69 |
| yz | −0.082 | −0.086 | 7.48 |
| xz | −0.047 | −0.049 | −5.27 |
| xy | −0.007 | −0.008 | −0.38 |

The first three add up to a volume coefficient of 77.1×10⁻⁶/K, and the shears are engineering strains. The tensor's principal values are 19.2, 24.5, 33.4×10⁻⁶/K. Zero-point motion alone swells the static cell by 0.39% in volume. The heat capacity at constant pressure adds T·V·α·C·α, which is 0.0671 k per atom at 300 K.

| T (K) | γ = αBV/Cv | α along a (10⁻⁶/K) | along b | along c | α volume | Volume over the static one (%) | Cp (J/(K mol of atoms)) |
| --- | --- | --- | --- | --- | --- | --- | --- |
| 30 | 1.449 | 9.25 | 19.65 | 12.06 | 42.20 | 0.444 | 8.964 |
| 40 | 1.309 | 11.90 | 23.06 | 14.93 | 51.27 | 0.491 | 12.067 |
| 50 | 1.225 | 13.81 | 25.29 | 16.82 | 57.41 | 0.546 | 14.454 |
| 75 | 1.112 | 16.71 | 28.29 | 19.50 | 66.09 | 0.701 | 18.369 |
| 100 | 1.057 | 18.24 | 29.68 | 20.86 | 70.39 | 0.872 | 20.614 |
| 125 | 1.027 | 19.11 | 30.42 | 21.64 | 72.81 | 1.052 | 21.984 |
| 150 | 1.010 | 19.66 | 30.86 | 22.12 | 74.27 | 1.236 | 22.868 |
| 200 | 0.990 | 20.25 | 31.32 | 22.66 | 75.87 | 1.612 | 23.903 |
| 250 | 0.981 | 20.55 | 31.55 | 22.93 | 76.66 | 1.993 | 24.476 |
| 300 | 0.976 | 20.72 | 31.68 | 23.08 | 77.11 | 2.378 | 24.844 |
| 350 | 0.973 | 20.82 | 31.75 | 23.17 | 77.38 | 2.764 | 25.109 |
| 400 | 0.970 | 20.89 | 31.80 | 23.24 | 77.57 | 3.151 | 25.316 |
| 450 | 0.969 | 20.94 | 31.84 | 23.28 | 77.69 | 3.540 | 25.490 |
| 500 | 0.968 | 20.97 | 31.86 | 23.31 | 77.78 | 3.928 | 25.642 |
| 600 | 0.967 | 21.01 | 31.90 | 23.35 | 77.90 | 4.707 | 25.907 |

Under 30 K the mesh is too coarse for the few modes that count. By 700 K the strain from warming has passed 1.7% in the mean or 3% in one direction, and a theory of first order gives no value.

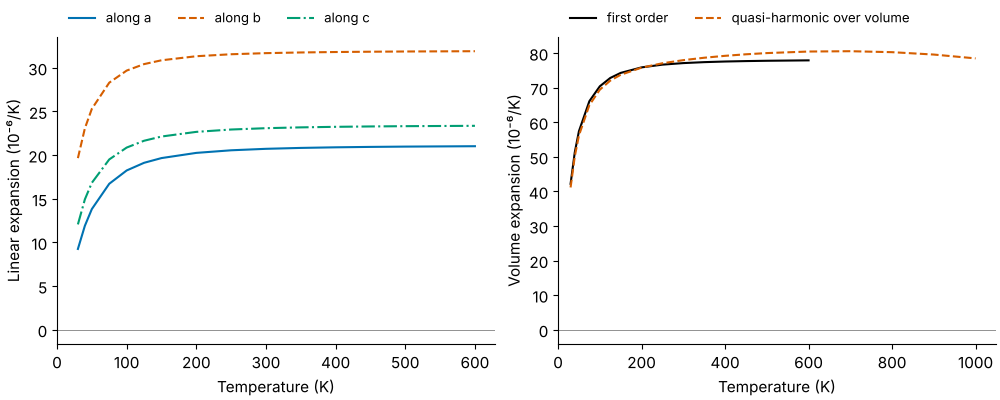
The coefficients of thermal expansion of S7, along the conventional cell's axes to first order (left) and of its volume (right). The first-order curves end before the strain from warming passes 1.7% in the mean or 3% in one direction. The quasi-harmonic curve ends where its least free energy leaves the volumes in the fit, or at 1,000 K.

#### The quasi-harmonic approximation over volume

At each of these volumes the cell's shape and the atoms were relaxed in the static potential, and the phonons were calculated again. Energies are in meV per atom, the static one being measured from the static minimum.

| Change (%) | Volume (Å³/atom) | Static energy | Static pressure (GPa) | Lowest mode (THz) | Mean (THz) | Phonons' free energy at 0 K | 300 K | 600 K | 900 K | In the fit |
| --- | --- | --- | --- | --- | --- | --- | --- | --- | --- | --- |
| −3.5 | 37.060 | 2.18 | 0.549 | 0.06i | 3.079 | 19.10 | −69.07 | −247.27 | −465.68 | yes |
| −2.0 | 37.636 | 0.68 | 0.293 | 0.11i | 3.045 | 18.89 | −70.30 | −249.70 | −469.32 | yes |
| −1.0 | 38.020 | 0.16 | 0.139 | 0.13i | 3.023 | 18.75 | −71.05 | −251.18 | −471.52 | yes |
| 0.0 | 38.404 | 0.00 | 0.000 | 0.14i | 3.002 | 18.62 | −71.82 | −252.69 | −473.79 | yes |
| 1.0 | 38.788 | 0.15 | −0.127 | 0.15i | 2.983 | 18.50 | −72.54 | −254.10 | −475.89 | yes |
| 2.0 | 39.172 | 0.60 | −0.242 | 0.17i | 2.966 | 18.40 | −73.23 | −255.48 | −477.95 | yes |
| 3.5 | 39.748 | 1.74 | −0.392 | 0.19i | 2.942 | 18.25 | −74.22 | −257.44 | −480.87 | yes |
| 5.0 | 40.324 | 3.39 | −0.518 | 0.20i | 2.921 | 18.12 | −75.16 | −259.28 | −483.63 | yes |
| 7.0 | 41.092 | 6.21 | −0.653 | 0.23i | 2.896 | 17.96 | −76.32 | −261.58 | −487.06 | yes |
| 9.5 | 42.052 | 10.49 | −0.767 | 0.27i | 2.871 | 17.81 | −77.66 | −264.22 | −491.00 | yes |

Modes that are imaginary or under 0.1 THz are left out of the sums, and take their entropy with them. So the fit uses the longest run of volumes round the static one in which a real lowest mode keeps a third of its frequency, the share that is left out changes by under 0.05%, the cell relaxed, and the results lie on smooth curves.

The static energy is fitted by a third-order Birch–Murnaghan curve, which gives the calculated pressures within 0.01 GPa, and the phonons' free energy by a parabola, which misses it at 300 K by at most 0.016 meV per atom. Their sum F is least at the equilibrium volume. There B = V·∂²F/∂V², α = (∂s/∂V)/B with s the entropy, and Cp = Cv + T·V·B·α².

| T (K) | Volume (Å³/atom) | B (GPa) | α volume (10⁻⁶/K) | The same to first order | Cp (J/(K mol of atoms)) |
| --- | --- | --- | --- | --- | --- |
| 0 | 38.5438 | 13.2 | 0.0 | 0.0 | 0.000 |
| 50 | 38.6037 | 13.0 | 56.2 | 57.4 | 14.487 |
| 75 | 38.6637 | 12.9 | 65.0 | 66.1 | 18.394 |
| 100 | 38.7286 | 12.7 | 69.4 | 70.4 | 20.631 |
| 125 | 38.7972 | 12.6 | 72.0 | 72.8 | 21.993 |
| 150 | 38.8683 | 12.5 | 73.7 | 74.3 | 22.870 |
| 200 | 39.0131 | 12.2 | 75.8 | 75.9 | 23.889 |
| 250 | 39.1629 | 11.9 | 77.1 | 76.7 | 24.448 |
| 300 | 39.3152 | 11.7 | 78.0 | 77.1 | 24.801 |
| 350 | 39.4699 | 11.4 | 78.7 | 77.4 | 25.050 |
| 400 | 39.6260 | 11.2 | 79.2 | 77.6 | 25.241 |
| 450 | 39.7832 | 11.0 | 79.7 | 77.7 | 25.395 |
| 500 | 39.9417 | 10.7 | 80.0 | 77.8 | 25.526 |
| 600 | 40.2638 | 10.3 | 80.5 | 77.9 | 25.742 |
| 700 | 40.5895 | 10.0 | 80.5 | none | 25.916 |
| 800 | 40.9178 | 9.6 | 80.3 | none | 26.060 |
| 900 | 41.2460 | 9.3 | 79.6 | none | 26.177 |
| 1000 | 41.5730 | 9.1 | 78.5 | none | 26.269 |

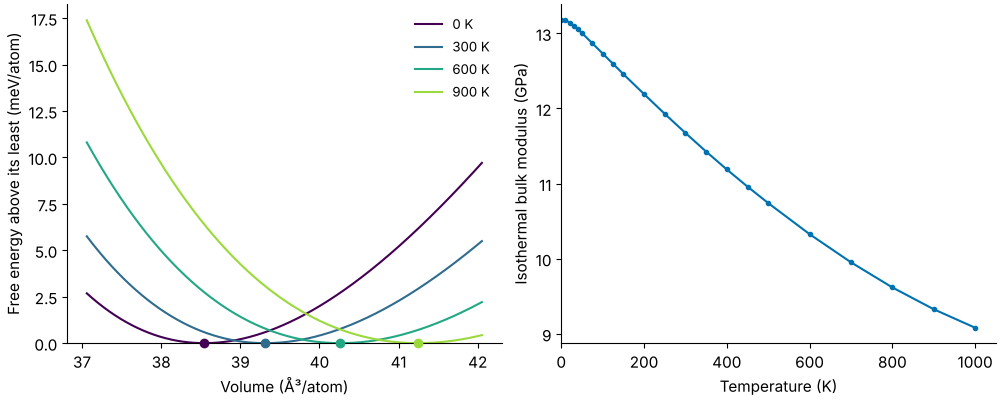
The fitted quasi-harmonic free energy of S7 against volume, each curve measured from its own lowest value, with a dot on each minimum that lies inside the range (left). The bulk modulus is the curvature at the minimum (right).

#### Error bars

The first-order calculation was repeated with a supercell of 396 atoms, a mesh of 8×4×4 and strains of ±1.0%. Its lowest mode is 0.08i THz. At 300 K the two runs give the following.

| Run | α along a (10⁻⁶/K) | along b | along c | α volume | γ = αBV/Cv | Static B (GPa) | Cp (J/(K mol of atoms)) | Entropy (J/(K mol of atoms)) |
| --- | --- | --- | --- | --- | --- | --- | --- | --- |
| Main | 20.72 | 31.68 | 23.08 | 77.11 | 0.98 | 13.29 | 24.84 | 48.70 |
| Repeated | 19.80 | 31.98 | 23.11 | 76.65 | 0.97 | 13.31 | 24.83 | 48.71 |

The fit over volume was repeated without an outer volume.

| Fit | B (GPa) | α volume (10⁻⁶/K) |
| --- | --- | --- |
| All volumes | 11.67 | 77.96 |
| Without the smallest | 11.70 | 77.65 |
| Without the largest | 11.78 | 77.12 |

| Value | Source | Arithmetic | Change |
| --- | --- | --- | --- |
| Volume expansion, first order (10⁻⁶/K) | supercell, mesh and strain | 76.65 − 77.11 | −0.46 |
| Volume expansion, first order (10⁻⁶/K) | the two theories | 77.96 − 77.11 | 0.85 |
| Volume expansion, quasi-harmonic over volume (10⁻⁶/K) | the two theories | 77.11 − 77.96 | −0.85 |
| Volume expansion, quasi-harmonic over volume (10⁻⁶/K) | the fit's range | 77.12 − 77.96 | −0.84 |
| Grüneisen parameter, αBV/Cv | supercell, mesh and strain | 0.97 − 0.98 | −0.01 |
| Grüneisen parameter, αBV/Cv | the two theories | 0.85 × 0.0127, which is BV/Cv in 10⁶ K | 0.01 |
| Cp (J/(K mol of atoms)) | supercell, mesh and strain | 24.83 − 24.84 | −0.01 |
| Cp (J/(K mol of atoms)) | the expansion's bar | 2 × 0.97/77.11 × 0.56, which is Cp − Cv | 0.01 |
| Vibrational entropy (J/(K mol of atoms)) | supercell, mesh and strain | 48.71 − 48.70 | 0.01 |
| Static bulk modulus (GPa) | supercell, mesh and strain | 13.31 − 13.29 | 0.02 |
| Bulk modulus, quasi-harmonic over volume (GPa) | the fit's range | 11.78 − 11.67 | 0.11 |

A value's bar is the root of the sum of the squares of its changes, and at least one in the last place that is printed.

### The polymorph's values

| At 300 K | Value | Error bar | The bar covers |
| --- | --- | --- | --- |
| Volume expansion, first order (10⁻⁶/K) | 77.1 | ±1.0 | supercell, mesh and strain; the two theories |
| Volume expansion, quasi-harmonic over volume (10⁻⁶/K) | 78.0 | ±1.2 | the two theories; the fit's range |
| Grüneisen parameter, αBV/Cv | 0.98 | ±0.01 | supercell, mesh and strain; the two theories |
| Cp (J/(K mol of atoms)) | 24.84 | ±0.01 | supercell, mesh and strain; the expansion's bar |
| Vibrational entropy (J/(K mol of atoms)) | 48.70 | ±0.01 | supercell, mesh and strain |
| Static bulk modulus (GPa) | 13.3 | ±0.1 | supercell, mesh and strain |
| Bulk modulus, quasi-harmonic over volume (GPa) | 11.7 | ±0.1 | the fit's range |
| Cp (J/(g K)) | 0.223 | ±0.001 | supercell, mesh and strain; the expansion's bar |
| Debye temperature of the hot limit, from the mean square frequency (K) | 221 | not calculated | nothing |

The linear expansion of S7 at 300 K, to first order and in 10⁻⁶/K, is:

| Run | Along a | Along b | Along c | Least principal value | Middle | Greatest |
| --- | --- | --- | --- | --- | --- | --- |
| Main | 20.7 | 31.7 | 23.1 | 19.2 | 24.5 | 33.4 |
| Repeated with other settings | 19.8 | 32.0 | 23.1 | 18.8 | 24.0 | 33.9 |

As a test, six supercells were drawn from the harmonic phonons' own distribution of displacements, with zero-point motion. This is the rms force that the harmonic constants miss in them, as a share of the whole, at the first of 100, 300 and 600 K where it passes 40%. The test's supercell is smaller than the phonons', and has harmonic constants of its own. A large share need not shift an element's mean frequency much.

| T (K) | All atoms of S7 | Sc | Sn | I |
| --- | --- | --- | --- | --- |
| 600 | 37% | 35% | 43% | 37% |

No bar covers anharmonicity beyond the quasi-harmonic level or the functional's error. With the force constants interpolated between the supercell's own wave vectors, S7 has imaginary modes down to 0.17i THz, which are left out of any sum that meets them. At q = (0, 1/5, −1/10) in the conventional cell's reciprocal axes, interpolation gives 0.17i THz, and a supercell that holds that wave vector gives 0.19 THz. So that mode is an artefact of the interpolation. For Sn in S7 43% of the rms force isn't harmonic at 600 K, so that element's motion is rough from there. No separate long-range electric term is added to the phonons, so the splitting of longitudinal from transverse optical modes is missing at Γ and rough near it. Values above room temperature assume that the phase survives.

## Powder patterns and thermal motion of polymorph S7

DFT here is VASP in r²SCAN+rVV10.

The phonons here are calculated in the learned interatomic potential that was used for the structure search.

A powder pattern is how a laboratory would recognise the phase. The lines' places follow from the cell by Bragg's law, λ = 2d sin θ, and their strengths from the structure factor F = Σ f·exp(−2π² g·U·g)·exp(2πi g·r), summed over the atoms. Here g is the reciprocal vector of length 1/d, r an atom's place, U its tensor of mean square displacements, and f its scattering strength. For X-rays f starts at the atomic number and falls with sin θ/λ, and for neutrons it's a fixed length, which doesn't grow with the atomic number. Both come from standard tables for neutral, natural atoms. The wavelength is set to λ = 1.5406 Å (copper Kα₁) throughout.

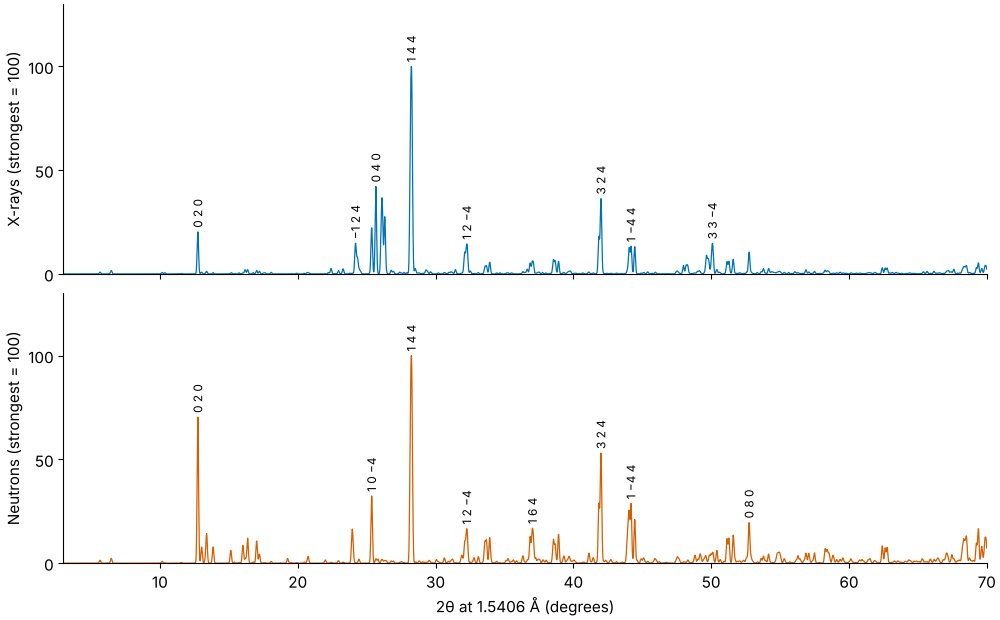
The calculated powder pattern of S7, for X-rays (top) and neutrons (bottom). Lines are given a full width of 0.12°, and some strong peaks are labelled, in the conventional cell of S7, by the reflection that adds the most at their top.

### Polymorph S7

DFT's static cell, in P-1, has a = 7.389, b = 15.218 and c = 17.132 Å, with α = 64.9°, β = 90.0° and γ = 85.8°. The thermal strain comes from the learned potential's phonons in twelve strained cells. To first order it is the elastic compliance times Σ E·γ/V, where E is a mode's energy with its zero-point part, γ its Grüneisen tensor and V the volume. At 300 K that gives 0.65%, 0.97% and 0.71% along a, b and c. The cell then has a = 7.437, b = 15.365 and c = 17.255 Å, with α = 64.9°, β = 90.1° and γ = 85.9°, which is 2.4% larger in volume. The fractional coordinates are left as DFT's.

#### Thermal motion

An atom of mass m has U = Σ E·e·e*/(m·ω²), averaged over the mesh's wave vectors and summed over the branches, where E is a mode's energy with its zero-point part and e the atom's part of its eigenvector. These come from the learned potential's harmonic phonons, on a mesh of 12×6×6. A finite mesh misses a little of the longest waves' motion. At 300 K the distinct sites have the following, in Å², with B = 8π²U for the mean.

| Element and Wyckoff letter | x | y | z | Least U | Middle | Greatest | Mean U | B |
| --- | --- | --- | --- | --- | --- | --- | --- | --- |
| Sc i | 0.9624 | 0.2499 | 0.2838 | 0.0173 | 0.0181 | 0.0228 | 0.0194 | 1.53 |
| Sc i | 0.9566 | 0.2475 | 0.0423 | 0.0174 | 0.0201 | 0.0220 | 0.0198 | 1.57 |
| Sc i | 0.4627 | 0.2496 | 0.4033 | 0.0175 | 0.0181 | 0.0230 | 0.0195 | 1.54 |
| Sc i | 0.4635 | 0.2476 | 0.6457 | 0.0175 | 0.0195 | 0.0225 | 0.0198 | 1.57 |
| Sn i | 0.4576 | 0.2486 | 0.9178 | 0.0214 | 0.0228 | 0.0376 | 0.0273 | 2.15 |
| Sn i | 0.9624 | 0.2455 | 0.7705 | 0.0220 | 0.0224 | 0.0383 | 0.0275 | 2.17 |
| I i | 0.4032 | 0.6244 | 0.2846 | 0.0191 | 0.0265 | 0.0322 | 0.0259 | 2.05 |
| I i | 0.3031 | 0.1295 | 0.3333 | 0.0177 | 0.0204 | 0.0339 | 0.0240 | 1.89 |
| I i | 0.6226 | 0.3719 | 0.2428 | 0.0178 | 0.0208 | 0.0347 | 0.0244 | 1.93 |
| I i | 0.8256 | 0.1276 | 0.2102 | 0.0175 | 0.0189 | 0.0361 | 0.0242 | 1.91 |
| I i | 0.1227 | 0.3715 | 0.3524 | 0.0175 | 0.0207 | 0.0353 | 0.0245 | 1.93 |
| I i | 0.8749 | 0.6298 | 0.3967 | 0.0212 | 0.0259 | 0.0443 | 0.0305 | 2.41 |
| I i | 0.3346 | 0.1176 | 0.8113 | 0.0181 | 0.0285 | 0.0308 | 0.0258 | 2.04 |
| I i | 0.8041 | 0.1295 | 0.4446 | 0.0180 | 0.0210 | 0.0314 | 0.0235 | 1.85 |
| I i | 0.8015 | 0.1264 | 0.6907 | 0.0209 | 0.0252 | 0.0378 | 0.0280 | 2.21 |
| I i | 0.0873 | 0.3760 | 0.8757 | 0.0194 | 0.0261 | 0.0325 | 0.0260 | 2.05 |
| I i | 0.3282 | 0.1275 | 0.5699 | 0.0173 | 0.0193 | 0.0363 | 0.0243 | 1.92 |
| I i | 0.5967 | 0.3699 | 0.4798 | 0.0170 | 0.0188 | 0.0353 | 0.0237 | 1.87 |
| I i | 0.8229 | 0.1178 | 0.9752 | 0.0191 | 0.0277 | 0.0293 | 0.0254 | 2.00 |
| I i | 0.7060 | 0.8744 | 0.9143 | 0.0194 | 0.0258 | 0.0410 | 0.0287 | 2.27 |
| I i | 0.3804 | 0.6296 | 0.0055 | 0.0199 | 0.0267 | 0.0452 | 0.0306 | 2.41 |
| I i | 0.9050 | 0.6310 | 0.8842 | 0.0178 | 0.0190 | 0.0353 | 0.0240 | 1.90 |

| T (K) | Mean U of Sc | Mean U of Sn | Mean U of I |
| --- | --- | --- | --- |
| 0 | 0.0027 | 0.0024 | 0.0023 |
| 100 | 0.0072 | 0.0094 | 0.0089 |
| 200 | 0.0133 | 0.0184 | 0.0173 |
| 300 | 0.0196 | 0.0274 | 0.0258 |
| 400 | 0.0260 | 0.0365 | 0.0344 |
| 600 | 0.0389 | 0.0546 | 0.0515 |
| 900 | 0.0582 | 0.0819 | 0.0772 |

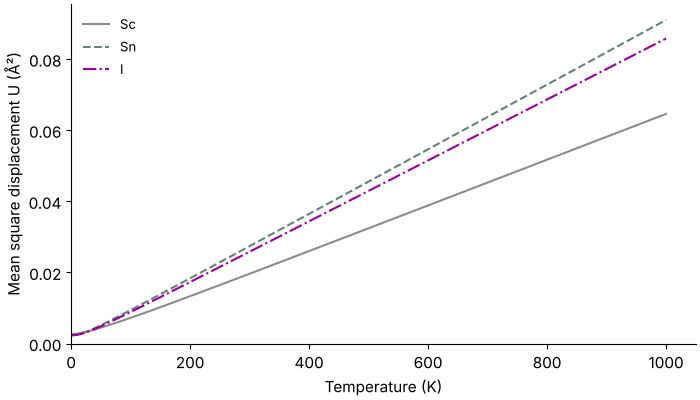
The harmonic mean square displacement along one direction in S7, averaged over directions and over each element's atoms. What remains at 0 K is zero-point motion.

#### The strongest X-ray line, worked through

For 2 −2 0, d = 3.1648 Å, so 2θ = 28.17° and sin θ/λ = 0.1580 per Å. Each element's sum is over its atoms in the calculated cell of 44, and holds their phases and thermal factors.

| Element | f (electrons) | Sum, real part | Imaginary part |
| --- | --- | --- | --- |
| Sc | 16.39 | −6.841 | 0.000 |
| Sn | 42.82 | −3.392 | 0.000 |
| I | 45.15 | −25.367 | 0.000 |

Adding f times each sum gives |F| = 1402.7 electrons. The line's strength is |F|² times the number of equivalent reflections, 2, times the Lorentz and polarisation factor (1 + cos²2θ)/(sin²θ·cos θ) = 30.9. Neutrons have the same form without the factor 1 + cos²2θ.

#### Lines

From 2θ = 3.1° to 70°, 289 distinct reflections reach 1% of the strongest for X-rays or for neutrons. These are the 150 strongest. Reflections that overlap are listed apart.

| h k l | d (Å) | 2θ (°) | Equivalents | X-ray F (electrons) | X-ray strength (strongest = 100) | Neutron F (fm) | Neutron strength (strongest = 100) |
| --- | --- | --- | --- | --- | --- | --- | --- |
| 0 1 1 | 13.6436 | 6.47 | 2 | 53.7 | 3.0 | 11.6 | 3.3 |
| 0 2 0 | 6.9353 | 12.75 | 2 | 376.4 | 37.1 | 125.5 | 100.0 |
| 1 0 −1 | 6.7900 | 13.03 | 2 | 76.7 | 1.5 | 42.5 | 11.0 |
| 1 1 1 | 6.6495 | 13.30 | 2 | 40.1 | 0.4 | 20.9 | 2.5 |
| 1 0 1 | 6.6071 | 13.39 | 2 | 97.1 | 2.2 | 58.3 | 19.6 |
| −1 1 1 | 6.3854 | 13.86 | 2 | 70.9 | 1.1 | 45.2 | 11.0 |
| 1 1 −1 | 5.8471 | 15.14 | 2 | 47.0 | 0.4 | 43.6 | 8.6 |
| 1 2 1 | 5.5283 | 16.02 | 2 | 55.1 | 0.5 | 54.2 | 11.9 |
| 1 0 −2 | 5.4733 | 16.18 | 2 | 150.8 | 3.7 | 23.7 | 2.2 |
| 0 2 3 | 5.4124 | 16.36 | 2 | 154.8 | 3.8 | 66.2 | 17.0 |
| 0 0 3 | 5.2059 | 17.02 | 2 | 146.3 | 3.1 | 65.0 | 15.2 |
| −1 2 1 | 5.1464 | 17.22 | 2 | 18.1 | 0.0 | 37.1 | 4.8 |
| 1 2 2 | 5.1450 | 17.22 | 2 | 129.2 | 2.4 | 19.4 | 1.3 |
| 1 2 −1 | 4.6027 | 19.27 | 2 | 0.8 | 0.0 | 33.7 | 3.2 |
| 1 −2 1 | 4.2766 | 20.75 | 2 | 46.2 | 0.2 | 42.5 | 4.4 |
| 1 3 3 | 3.9627 | 22.42 | 2 | 242.2 | 4.8 | 17.1 | 0.6 |
| 1 2 −2 | 3.8707 | 22.96 | 2 | 193.1 | 2.9 | 29.1 | 1.7 |
| 1 1 −3 | 3.8158 | 23.29 | 2 | 241.5 | 4.4 | 19.0 | 0.7 |
| −1 1 4 | 3.7159 | 23.93 | 2 | 42.7 | 0.1 | 66.4 | 8.2 |
| 1 2 4 | 3.7141 | 23.94 | 2 | 50.3 | 0.2 | 66.9 | 8.3 |
| 2 0 0 | 3.7063 | 23.99 | 2 | 75.4 | 0.4 | 66.8 | 8.2 |
| 0 4 3 | 3.7023 | 24.02 | 2 | 29.2 | 0.1 | 46.2 | 3.9 |
| −1 2 4 | 3.6792 | 24.17 | 2 | 468.5 | 15.4 | 8.8 | 0.1 |
| 1 1 4 | 3.6720 | 24.22 | 2 | 454.1 | 14.4 | 8.7 | 0.1 |
| 2 1 0 | 3.6547 | 24.33 | 2 | 435.7 | 13.1 | 8.8 | 0.1 |
| 2 −1 0 | 3.5110 | 25.35 | 2 | 443.2 | 12.5 | 89.7 | 13.3 |
| 1 3 4 | 3.5090 | 25.36 | 2 | 465.4 | 13.8 | 94.5 | 14.8 |
| 0 2 −3 | 3.5084 | 25.37 | 2 | 36.4 | 0.1 | 44.1 | 3.2 |
| 1 0 −4 | 3.5058 | 25.39 | 2 | 486.0 | 15.0 | 98.4 | 16.0 |
| 0 4 0 | 3.4677 | 25.67 | 2 | 1115.2 | 77.0 | 43.2 | 3.0 |
| 1 4 1 | 3.4480 | 25.82 | 2 | 61.2 | 0.2 | 40.8 | 2.7 |
| −1 3 4 | 3.4154 | 26.07 | 2 | 857.0 | 44.0 | 28.5 | 1.3 |
| 1 0 4 | 3.4054 | 26.15 | 2 | 873.4 | 45.4 | 29.0 | 1.3 |
| 2 2 0 | 3.3839 | 26.32 | 2 | 915.8 | 49.3 | 31.2 | 1.5 |
| 2 −2 0 | 3.1648 | 28.17 | 2 | 1402.7 | 100.0 | 239.1 | 77.5 |
| 1 4 4 | 3.1570 | 28.24 | 2 | 1352.1 | 92.4 | 230.7 | 71.8 |
| 1 1 −4 | 3.1513 | 28.30 | 2 | 1323.2 | 88.2 | 226.1 | 68.7 |
| −1 2 5 | 3.1263 | 28.53 | 2 | 250.8 | 3.1 | 4.2 | 0.0 |
| 2 0 3 | 2.9702 | 30.06 | 2 | 23.6 | 0.0 | 44.9 | 2.4 |
| 1 0 −5 | 2.9154 | 30.64 | 2 | 172.6 | 1.3 | 54.0 | 3.4 |
| 1 4 5 | 2.8614 | 31.23 | 2 | 166.0 | 1.1 | 48.7 | 2.6 |
| 1 0 5 | 2.8428 | 31.44 | 2 | 301.0 | 3.6 | 7.7 | 0.1 |
| 0 1 −5 | 2.8025 | 31.91 | 2 | 122.3 | 0.6 | 62.5 | 4.2 |
| −1 4 5 | 2.7890 | 32.07 | 2 | 323.6 | 4.0 | 5.7 | 0.0 |
| 2 −3 0 | 2.7847 | 32.12 | 2 | 624.8 | 15.0 | 112.4 | 13.4 |
| 1 5 4 | 2.7751 | 32.23 | 2 | 649.9 | 16.1 | 117.9 | 14.6 |
| 1 2 −4 | 2.7689 | 32.30 | 2 | 677.8 | 17.4 | 122.8 | 15.8 |
| −1 5 3 | 2.7509 | 32.52 | 2 | 259.5 | 2.5 | 24.5 | 0.6 |
| 0 5 5 | 2.7287 | 32.79 | 2 | 101.8 | 0.4 | 58.9 | 3.5 |
| 2 4 3 | 2.7027 | 33.12 | 2 | 110.3 | 0.4 | 60.5 | 3.7 |
| −1 5 4 | 2.6668 | 33.58 | 2 | 416.6 | 6.0 | 118.5 | 13.7 |
| 1 −2 4 | 2.6579 | 33.69 | 2 | 436.2 | 6.6 | 122.4 | 14.5 |
| 2 4 0 | 2.6403 | 33.93 | 2 | 480.6 | 7.9 | 130.9 | 16.4 |
| 1 −3 3 | 2.6378 | 33.96 | 2 | 264.8 | 2.4 | 22.8 | 0.5 |
| −2 4 3 | 2.5432 | 35.26 | 2 | 169.8 | 0.9 | 59.2 | 3.1 |
| 2 −2 3 | 2.4697 | 36.35 | 2 | 184.5 | 1.0 | 70.0 | 4.1 |
| 0 2 7 | 2.4490 | 36.67 | 2 | 283.2 | 2.3 | 35.6 | 1.1 |
| 2 −4 0 | 2.4364 | 36.86 | 2 | 570.9 | 9.3 | 145.2 | 17.3 |
| 3 0 1 | 2.4274 | 37.00 | 2 | 134.1 | 0.5 | 64.9 | 3.4 |
| 1 6 4 | 2.4271 | 37.01 | 2 | 536.7 | 8.1 | 138.7 | 15.7 |
| 1 3 −4 | 2.4214 | 37.10 | 2 | 522.2 | 7.6 | 135.6 | 14.9 |
| −3 1 1 | 2.4110 | 37.26 | 2 | 136.5 | 0.5 | 65.1 | 3.4 |
| 1 2 −5 | 2.3934 | 37.55 | 2 | 164.6 | 0.7 | 53.5 | 2.3 |
| −1 6 4 | 2.3335 | 38.55 | 2 | 672.9 | 11.7 | 130.1 | 12.8 |
| 1 −3 4 | 2.3262 | 38.68 | 2 | 654.2 | 10.9 | 126.5 | 12.1 |
| 2 5 0 | 2.3119 | 38.93 | 2 | 643.5 | 10.4 | 123.5 | 11.4 |
| 0 6 0 | 2.3118 | 38.93 | 2 | 167.4 | 0.7 | 102.2 | 7.8 |
| 1 4 7 | 2.2920 | 39.28 | 2 | 186.2 | 0.9 | 58.7 | 2.5 |
| 2 1 −5 | 2.2887 | 39.34 | 2 | 142.6 | 0.5 | 63.4 | 2.9 |
| −1 1 7 | 2.2697 | 39.68 | 2 | 231.3 | 1.3 | 71.3 | 3.7 |
| 3 −2 1 | 2.1940 | 41.11 | 2 | 176.8 | 0.7 | 70.5 | 3.4 |
| 2 6 3 | 2.1768 | 41.45 | 2 | 183.8 | 0.7 | 69.6 | 3.2 |
| 0 3 8 | 2.1568 | 41.85 | 2 | 1186.3 | 30.2 | 230.2 | 34.6 |
| −3 3 1 | 2.1560 | 41.87 | 2 | 162.0 | 0.6 | 67.8 | 3.0 |
| −3 1 4 | 2.1503 | 41.98 | 2 | 1285.7 | 35.2 | 247.0 | 39.7 |
| 3 2 4 | 2.1482 | 42.03 | 2 | 1317.2 | 36.9 | 252.6 | 41.4 |
| 0 5 8 | 2.0615 | 43.88 | 2 | 239.9 | 1.1 | 106.3 | 6.8 |
| −3 3 4 | 2.0592 | 43.93 | 2 | 281.5 | 1.5 | 115.2 | 8.0 |
| 0 1 8 | 2.0577 | 43.97 | 2 | 234.6 | 1.1 | 105.7 | 6.7 |
| 3 0 4 | 2.0554 | 44.02 | 2 | 277.4 | 1.5 | 116.1 | 8.1 |
| −1 7 4 | 2.0538 | 44.06 | 2 | 1038.1 | 20.6 | 202.1 | 24.4 |
| 3 4 4 | 2.0486 | 44.17 | 2 | 239.4 | 1.1 | 111.5 | 7.4 |
| 3 1 −4 | 2.0486 | 44.17 | 2 | 228.1 | 1.0 | 108.6 | 7.0 |
| 1 −4 4 | 2.0478 | 44.19 | 2 | 1063.8 | 21.5 | 207.1 | 25.5 |
| 2 6 0 | 2.0364 | 44.45 | 2 | 1119.9 | 23.5 | 217.8 | 27.9 |
| 1 1 −7 | 2.0164 | 44.92 | 2 | 188.3 | 0.6 | 66.1 | 2.5 |
| 0 4 9 | 1.9106 | 47.55 | 2 | 351.5 | 2.0 | 84.4 | 3.7 |
| 2 −6 0 | 1.8943 | 47.99 | 2 | 686.3 | 7.4 | 23.3 | 0.3 |
| 1 8 4 | 1.8873 | 48.18 | 2 | 676.1 | 7.1 | 24.1 | 0.3 |
| 1 5 −4 | 1.8831 | 48.29 | 2 | 656.4 | 6.7 | 22.7 | 0.3 |
| −1 7 7 | 1.8630 | 48.85 | 2 | 215.9 | 0.7 | 69.3 | 2.4 |
| 3 5 −1 | 1.8500 | 49.21 | 2 | 148.2 | 0.3 | 67.7 | 2.3 |
| 2 2 8 | 1.8360 | 49.61 | 2 | 287.9 | 1.2 | 75.4 | 2.8 |
| −3 5 4 | 1.8350 | 49.64 | 2 | 731.3 | 7.8 | 25.8 | 0.3 |
| 0 7 8 | 1.8342 | 49.67 | 2 | 690.0 | 6.9 | 23.2 | 0.3 |
| 3 −2 4 | 1.8310 | 49.76 | 2 | 746.5 | 8.1 | 26.5 | 0.3 |
| 0 1 −8 | 1.8288 | 49.82 | 2 | 684.0 | 6.8 | 22.3 | 0.2 |
| 4 2 0 | 1.8274 | 49.86 | 2 | 393.5 | 2.2 | 97.8 | 4.6 |
| −1 8 4 | 1.8230 | 49.99 | 2 | 435.6 | 2.7 | 103.9 | 5.2 |
| 3 6 4 | 1.8213 | 50.04 | 2 | 773.6 | 8.6 | 29.8 | 0.4 |
| 3 3 −4 | 1.8200 | 50.08 | 2 | 749.7 | 8.0 | 27.8 | 0.4 |
| 2 5 8 | 1.8190 | 50.11 | 2 | 570.0 | 4.6 | 15.5 | 0.1 |
| −2 1 8 | 1.8186 | 50.12 | 2 | 561.7 | 4.5 | 14.2 | 0.1 |
| 1 −5 4 | 1.8182 | 50.13 | 2 | 421.1 | 2.5 | 100.8 | 4.9 |
| 4 −1 0 | 1.8178 | 50.14 | 2 | 595.5 | 5.1 | 18.4 | 0.2 |
| 2 7 0 | 1.8090 | 50.41 | 2 | 416.3 | 2.4 | 98.6 | 4.6 |
| −2 5 8 | 1.7846 | 51.14 | 2 | 877.4 | 10.5 | 187.4 | 16.3 |
| 2 1 8 | 1.7801 | 51.28 | 2 | 886.7 | 10.6 | 188.8 | 16.4 |
| 4 3 0 | 1.7700 | 51.60 | 2 | 965.7 | 12.5 | 201.6 | 18.6 |
| −3 3 7 | 1.7399 | 52.55 | 2 | 287.3 | 1.1 | 81.7 | 3.0 |
| 4 1 −3 | 1.7368 | 52.66 | 2 | 228.7 | 0.7 | 73.4 | 2.4 |
| 0 8 0 | 1.7338 | 52.75 | 2 | 1186.9 | 17.9 | 244.2 | 26.3 |
| 3 2 7 | 1.7305 | 52.86 | 2 | 275.6 | 1.0 | 82.1 | 3.0 |
| −2 6 8 | 1.7077 | 53.63 | 2 | 392.8 | 1.9 | 86.1 | 3.2 |
| 2 0 8 | 1.7027 | 53.80 | 2 | 442.8 | 2.4 | 96.9 | 4.0 |
| 4 4 0 | 1.6919 | 54.17 | 2 | 534.0 | 3.4 | 117.7 | 5.8 |
| 4 −3 0 | 1.6743 | 54.78 | 2 | 297.0 | 1.0 | 104.8 | 4.6 |
| 2 7 8 | 1.6716 | 54.88 | 2 | 296.1 | 1.0 | 104.4 | 4.5 |
| 2 1 −8 | 1.6692 | 54.97 | 2 | 304.4 | 1.1 | 105.9 | 4.6 |
| 2 2 9 | 1.6673 | 55.03 | 2 | 241.2 | 0.7 | 74.6 | 2.3 |
| −2 5 9 | 1.6601 | 55.29 | 2 | 303.0 | 1.0 | 81.2 | 2.7 |
| −2 7 8 | 1.6175 | 56.88 | 2 | 393.1 | 1.7 | 120.4 | 5.7 |
| 2 −1 8 | 1.6124 | 57.08 | 2 | 388.0 | 1.6 | 119.8 | 5.6 |
| 4 5 0 | 1.6016 | 57.50 | 2 | 394.5 | 1.6 | 122.7 | 5.8 |
| 4 −4 0 | 1.5824 | 58.26 | 2 | 530.7 | 2.9 | 122.5 | 5.6 |
| −3 7 4 | 1.5817 | 58.29 | 2 | 84.9 | 0.1 | 84.7 | 2.7 |
| 0 9 8 | 1.5796 | 58.37 | 2 | 81.8 | 0.1 | 81.5 | 2.5 |
| 2 8 8 | 1.5785 | 58.42 | 2 | 445.6 | 2.0 | 102.8 | 4.0 |
| 3 −4 4 | 1.5783 | 58.43 | 2 | 103.3 | 0.1 | 88.9 | 3.0 |
| 2 2 −8 | 1.5757 | 58.53 | 2 | 398.4 | 1.6 | 92.2 | 3.2 |
| 0 3 −8 | 1.5745 | 58.58 | 2 | 97.1 | 0.1 | 84.0 | 2.6 |
| 3 8 4 | 1.5690 | 58.81 | 2 | 127.7 | 0.2 | 93.5 | 3.2 |
| 3 5 −4 | 1.5673 | 58.87 | 2 | 133.3 | 0.2 | 93.2 | 3.2 |
| 4 −5 0 | 1.4868 | 62.41 | 2 | 781.9 | 5.3 | 177.1 | 10.6 |
| 2 9 8 | 1.4822 | 62.62 | 2 | 751.2 | 4.9 | 172.6 | 10.1 |
| 2 3 −8 | 1.4792 | 62.77 | 2 | 755.2 | 4.9 | 173.8 | 10.2 |
| 4 −6 0 | 1.3923 | 67.18 | 2 | 368.0 | 1.0 | 100.6 | 3.1 |
| 0 10 0 | 1.3871 | 67.47 | 2 | 241.6 | 0.4 | 108.1 | 3.6 |
| 1 7 12 | 1.3737 | 68.21 | 2 | 578.6 | 2.4 | 145.0 | 6.3 |
| −1 2 12 | 1.3723 | 68.29 | 2 | 543.6 | 2.1 | 136.5 | 5.6 |
| −5 3 4 | 1.3716 | 68.33 | 2 | 738.2 | 3.9 | 180.1 | 9.7 |
| 5 0 4 | 1.3701 | 68.42 | 2 | 761.8 | 4.1 | 185.1 | 10.2 |
| 4 0 −8 | 1.3683 | 68.52 | 2 | 625.8 | 2.8 | 152.8 | 6.9 |
| 4 6 8 | 1.3682 | 68.53 | 2 | 685.6 | 3.3 | 166.6 | 8.3 |
| −3 9 4 | 1.3558 | 69.24 | 2 | 853.2 | 5.1 | 202.5 | 12.0 |
| 0 11 8 | 1.3535 | 69.38 | 2 | 803.3 | 4.5 | 192.3 | 10.8 |
| 3 −6 4 | 1.3531 | 69.40 | 2 | 876.2 | 5.3 | 207.7 | 12.6 |
| 0 5 −8 | 1.3492 | 69.63 | 2 | 811.2 | 4.5 | 194.0 | 11.0 |
| 3 10 4 | 1.3453 | 69.86 | 2 | 910.9 | 5.7 | 214.8 | 13.4 |
| 3 7 −4 | 1.3437 | 69.96 | 2 | 892.4 | 5.4 | 210.9 | 12.9 |

### Limits

As a test, six supercells were drawn from the harmonic phonons' own distribution of displacements, with zero-point motion. This is the rms force that the harmonic constants miss in them, as a share of the whole, at the first of 100, 300 and 600 K where it passes 40%. The test's supercell is smaller than the phonons', and has harmonic constants of its own. A large share need not shift an element's mean frequency much.

| T (K) | All atoms of S7 | Sc | Sn | I |
| --- | --- | --- | --- | --- |
| 600 | 37% | 35% | 43% | 37% |

Texture, absorption, anomalous scattering and diffuse scattering are left out. With the force constants interpolated between the supercell's own wave vectors, S7 has imaginary modes down to 0.17i THz, which are left out of any sum that meets them. At q = (0, 1/5, −1/10) in the conventional cell's reciprocal axes, interpolation gives 0.17i THz, and a supercell that holds that wave vector gives 0.19 THz. So that mode is an artefact of the interpolation. For Sn in S7 43% of the rms force isn't harmonic at 600 K, so that element's motion is rough from there. No separate long-range electric term is added to the phonons, so the splitting of longitudinal from transverse optical modes is missing at Γ and rough near it.

## Local structure and the atoms' vibrations of polymorph S7

The phonons here are calculated in the learned interatomic potential that was used for the structure search.

Total scattering and X-ray absorption fine structure see distances between atoms, blurred by vibration. Neighbours tend to move together, so the blur is less than their separate motions would give. For two atoms joined by the unit vector d, the mean square relative displacement is σ² = d·U₁·d + d·U₂·d − 2⟨(d·u₁)(d·u₂)⟩, where U is an atom's own mean square displacement and the last term is summed over all the phonons with their phases.

### Polymorph S7

The phonons are the learned potential's, from a supercell of 1232 atoms and a mesh of 12×6×6 wave vectors. Distances are those of its static structure, with no thermal expansion.

#### Near contacts

Each row is a set of contacts that symmetry makes equal, in the first shell of its two elements. Two elements are listed if their shortest distance is within 1.25 times the larger of their nearest-neighbour distances. A shell ends at the widest gap in their distances that begins within 1.35 times the shortest. σ² is in Å². The last column is the share of the two atoms' separate motion at 300 K that their moving together removes.

| Pair | Length (Å) | In the primitive cell | σ² at 20 K | σ² at 100 K | σ² at 200 K | σ² at 300 K | σ² at 450 K | σ² at 600 K | Correlation |
| --- | --- | --- | --- | --- | --- | --- | --- | --- | --- |
| Sc–I | 2.863 | 2 | 0.0026 | 0.0033 | 0.0050 | 0.0070 | 0.0101 | 0.0134 | 80% |
| Sc–I | 2.866 | 2 | 0.0028 | 0.0035 | 0.0055 | 0.0077 | 0.0113 | 0.0149 | 79% |
| Sc–I | 2.867 | 2 | 0.0027 | 0.0033 | 0.0051 | 0.0071 | 0.0104 | 0.0137 | 81% |
| Sc–I | 2.869 | 2 | 0.0027 | 0.0034 | 0.0052 | 0.0073 | 0.0106 | 0.0140 | 81% |
| Sc–I | 2.869 | 2 | 0.0027 | 0.0033 | 0.0051 | 0.0072 | 0.0105 | 0.0138 | 81% |
| Sc–I | 2.870 | 2 | 0.0027 | 0.0034 | 0.0052 | 0.0073 | 0.0106 | 0.0140 | 80% |
| Sc–I | 2.870 | 2 | 0.0027 | 0.0034 | 0.0052 | 0.0074 | 0.0107 | 0.0141 | 80% |
| Sc–I | 2.870 | 2 | 0.0027 | 0.0034 | 0.0052 | 0.0074 | 0.0107 | 0.0141 | 80% |
| Sc–I | 2.870 | 2 | 0.0027 | 0.0034 | 0.0052 | 0.0073 | 0.0106 | 0.0140 | 80% |
| Sc–I | 2.870 | 2 | 0.0027 | 0.0033 | 0.0051 | 0.0072 | 0.0104 | 0.0137 | 81% |
| Sc–I | 2.872 | 2 | 0.0027 | 0.0034 | 0.0052 | 0.0073 | 0.0106 | 0.0140 | 81% |
| Sc–I | 2.875 | 2 | 0.0027 | 0.0034 | 0.0052 | 0.0074 | 0.0107 | 0.0141 | 79% |
| Sc–I | 2.875 | 2 | 0.0028 | 0.0036 | 0.0057 | 0.0081 | 0.0118 | 0.0156 | 80% |
| Sc–I | 2.875 | 2 | 0.0028 | 0.0036 | 0.0057 | 0.0081 | 0.0118 | 0.0155 | 80% |
| Sc–I | 2.875 | 2 | 0.0028 | 0.0037 | 0.0057 | 0.0081 | 0.0119 | 0.0157 | 81% |
| Sc–I | 2.877 | 2 | 0.0027 | 0.0034 | 0.0053 | 0.0074 | 0.0108 | 0.0143 | 80% |
| Sc–I | 2.877 | 2 | 0.0028 | 0.0036 | 0.0057 | 0.0081 | 0.0118 | 0.0155 | 79% |
| Sc–I | 2.878 | 2 | 0.0028 | 0.0036 | 0.0057 | 0.0081 | 0.0118 | 0.0156 | 80% |
| Sc–I | 2.880 | 2 | 0.0029 | 0.0037 | 0.0058 | 0.0082 | 0.0120 | 0.0158 | 80% |
| Sc–I | 2.885 | 2 | 0.0028 | 0.0035 | 0.0055 | 0.0077 | 0.0113 | 0.0149 | 81% |
| Sc–I | 2.886 | 2 | 0.0028 | 0.0036 | 0.0055 | 0.0078 | 0.0114 | 0.0151 | 82% |
| Sc–I | 2.887 | 2 | 0.0029 | 0.0037 | 0.0059 | 0.0084 | 0.0123 | 0.0162 | 81% |
| Sc–I | 2.889 | 2 | 0.0028 | 0.0036 | 0.0056 | 0.0079 | 0.0115 | 0.0152 | 81% |
| Sc–I | 2.890 | 2 | 0.0028 | 0.0036 | 0.0056 | 0.0079 | 0.0116 | 0.0153 | 81% |
| Sn–I | 2.971 | 2 | 0.0023 | 0.0034 | 0.0059 | 0.0086 | 0.0127 | 0.0168 | 84% |
| Sn–I | 2.973 | 2 | 0.0023 | 0.0035 | 0.0060 | 0.0087 | 0.0129 | 0.0171 | 83% |
| Sn–I | 2.974 | 2 | 0.0023 | 0.0034 | 0.0060 | 0.0087 | 0.0128 | 0.0170 | 84% |
| Sn–I | 2.976 | 2 | 0.0023 | 0.0035 | 0.0060 | 0.0088 | 0.0130 | 0.0173 | 84% |
| Sn–I | 3.100 | 2 | 0.0028 | 0.0048 | 0.0086 | 0.0127 | 0.0189 | 0.0251 | 77% |
| Sn–I | 3.105 | 2 | 0.0028 | 0.0047 | 0.0085 | 0.0125 | 0.0186 | 0.0247 | 76% |
| Sn–I | 3.117 | 2 | 0.0028 | 0.0049 | 0.0089 | 0.0130 | 0.0194 | 0.0258 | 76% |
| Sn–I | 3.132 | 2 | 0.0029 | 0.0050 | 0.0091 | 0.0134 | 0.0199 | 0.0264 | 76% |
| Sn–I | 3.363 | 2 | 0.0037 | 0.0080 | 0.0151 | 0.0223 | 0.0333 | 0.0444 | 61% |
| Sn–I | 3.373 | 2 | 0.0037 | 0.0081 | 0.0152 | 0.0225 | 0.0336 | 0.0447 | 60% |
| Sn–I | 3.386 | 2 | 0.0038 | 0.0083 | 0.0156 | 0.0232 | 0.0346 | 0.0461 | 60% |
| Sn–I | 3.407 | 2 | 0.0038 | 0.0083 | 0.0157 | 0.0233 | 0.0347 | 0.0462 | 58% |

Where a shell is narrow, a measurement sees its thermal σ² and the static variance of its lengths added together. By kind, and split at any gap of over 0.2 Å, these are:

| Pair | Contacts in the primitive cell | Mean length (Å) | Static variance (Å²) | Thermal σ² at 20 K (Å²) | At 300 K | Range of lengths (Å) | Range of σ² at 300 K |
| --- | --- | --- | --- | --- | --- | --- | --- |
| Sc–I | 48 | 2.875 | 0.0001 | 0.0028 | 0.0076 | 2.863 to 2.890 | 0.0070 to 0.0084 |
| Sn–I from 2.97 Å | 16 | 3.043 | 0.0050 | 0.0026 | 0.0108 | 2.971 to 3.132 | 0.0086 to 0.0134 |
| Sn–I from 3.36 Å | 8 | 3.382 | 0.0003 | 0.0038 | 0.0228 | 3.363 to 3.407 | 0.0223 to 0.0233 |

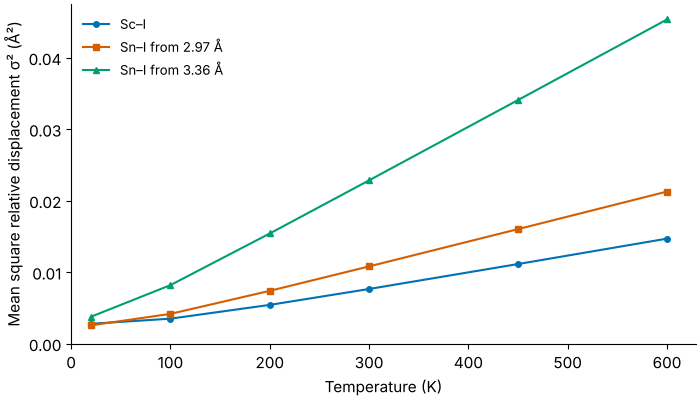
The mean σ² of each kind of near contact in S7. A stiff bond has a small value that rises slowly.

#### Pair distribution

Every pair within 13.5 Å adds a Gaussian of variance σ² at its distance. With ρᵢⱼ(r) the pairs of two elements per Å and per atom, each counted from both of its atoms, ρ the atoms per Å³ and w an element's weight, G(r) = Σ wᵢ·wⱼ·ρᵢⱼ(r)/(⟨w⟩²·r) − 4πr·ρ. Here ρ = 1/38.404. For X-rays w is taken as the atomic number, and for neutrons it is the natural element's scattering length in pymatgen's table. At 300 K, in 1/Å²:

| r (Å) | X-rays | neutrons |
| --- | --- | --- |
| 1.20 | −0.39 | −0.39 |
| 1.30 | −0.43 | −0.43 |
| 1.40 | −0.46 | −0.46 |
| 1.50 | −0.49 | −0.49 |
| 1.60 | −0.52 | −0.52 |
| 1.70 | −0.56 | −0.56 |
| 1.80 | −0.59 | −0.59 |
| 1.90 | −0.62 | −0.62 |
| 2.00 | −0.65 | −0.65 |
| 2.10 | −0.69 | −0.69 |
| 2.20 | −0.72 | −0.72 |
| 2.30 | −0.75 | −0.75 |
| 2.40 | −0.79 | −0.79 |
| 2.50 | −0.82 | −0.82 |
| 2.60 | −0.84 | −0.81 |
| 2.70 | −0.62 | −0.15 |
| 2.80 | 0.46 | 2.79 |
| 2.90 | 1.28 | 4.24 |
| 3.00 | 0.55 | 1.35 |
| 3.10 | −0.16 | −0.34 |
| 3.20 | −0.48 | −0.69 |
| 3.30 | −0.66 | −0.82 |
| 3.40 | −0.76 | −0.89 |
| 3.50 | −0.89 | −0.99 |
| 3.60 | −0.99 | −1.07 |
| 3.70 | −0.83 | −1.02 |
| 3.80 | −0.10 | −0.66 |
| 3.90 | 1.31 | 0.14 |
| 4.00 | 2.78 | 1.26 |
| 4.10 | 3.41 | 2.16 |
| 4.20 | 2.96 | 2.06 |
| 4.30 | 1.89 | 1.04 |
| 4.40 | 0.89 | 0.05 |
| 4.50 | 0.18 | −0.47 |
| 4.60 | −0.31 | −0.72 |
| 4.70 | −0.64 | −0.86 |
| 4.80 | −0.81 | −0.85 |
| 4.90 | −0.81 | −0.62 |
| 5.00 | −0.70 | −0.26 |
| 5.10 | −0.62 | −0.02 |
| 5.20 | −0.67 | −0.08 |
| 5.30 | −0.80 | −0.37 |
| 5.40 | −0.91 | −0.62 |
| 5.50 | −0.87 | −0.66 |
| 5.60 | −0.54 | −0.49 |
| 5.70 | −0.05 | −0.29 |
| 5.80 | −0.09 | −0.47 |
| 5.90 | −0.60 | −0.94 |
| 6.00 | −0.90 | −1.25 |
| 6.10 | −0.94 | −1.29 |
| 6.20 | −0.86 | −1.09 |
| 6.30 | −0.73 | −0.62 |
| 6.40 | −0.52 | 0.04 |
| 6.50 | −0.27 | 0.64 |
| 6.60 | −0.08 | 0.95 |
| 6.70 | 0.06 | 1.02 |
| 6.80 | 0.31 | 1.03 |
| 6.90 | 0.77 | 1.11 |
| 7.00 | 1.39 | 1.35 |
| 7.10 | 1.95 | 1.64 |
| 7.20 | 2.15 | 1.67 |
| 7.30 | 1.86 | 1.24 |
| 7.40 | 1.20 | 0.47 |
| 7.50 | 0.46 | −0.27 |
| 7.60 | −0.08 | −0.70 |
| 7.70 | −0.32 | −0.76 |
| 7.80 | −0.31 | −0.57 |
| 7.90 | −0.21 | −0.31 |
| 8.00 | −0.16 | −0.13 |

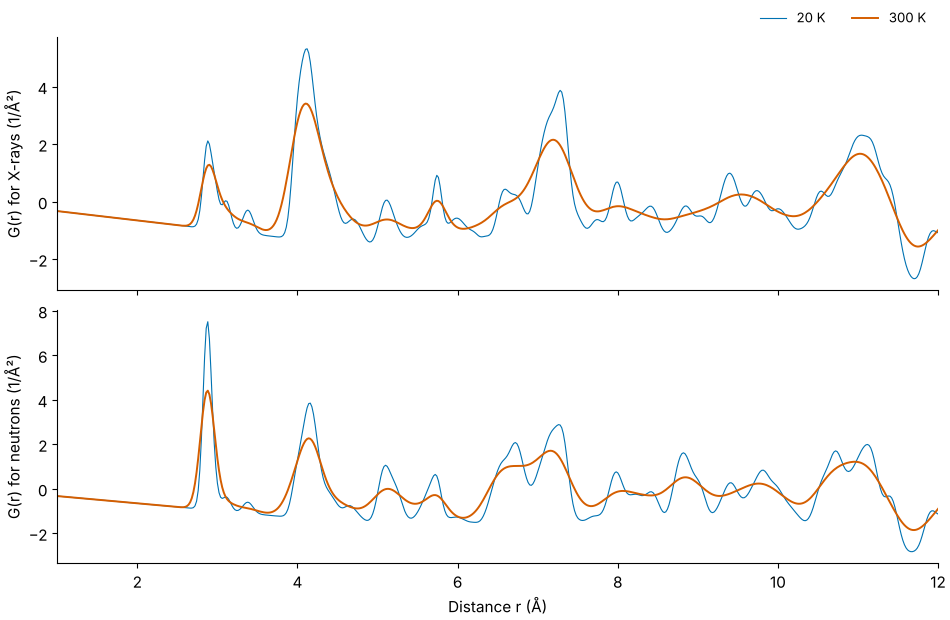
The reduced pair distribution function of S7 at 20 and 300 K, weighted for X-rays and for neutrons. The peaks' widths come from harmonic vibration alone, with no instrument's blur.

#### Kinetic energies and isotopes

An atom's kinetic energy K is half of its share of every mode's energy, and its mean force constant is its mass times its mean square angular frequency. K exceeds the classical 3kT/2 by an amount that, when hot, goes as the force constant over the mass, so among one element's sites the stiffest draws the heavy isotopes most. Modes too soft to count elsewhere are given their classical energy here. For a nominal isotope one unit heavier than the element's mean mass m, whether or not it has one, ln β = (K/kT − 3/2)/(m + 1), to first order in the mass. For the first site below at 300 K that is (41.836/25.852 − 1.5)/(44.96 + 1) = 2.57×10⁻³. Between two phases at equilibrium the difference of their 1000 ln β is the vibrational part of the fractionation, per thousand. In the heaviest elements the nucleus's size matters more.

| Element | Atoms | Nearest neighbour (Å) | K at 20 K (meV) | K at 300 K | K at 600 K | Force constant (N/m) | 1000 ln β at 300 K | At 600 K |
| --- | --- | --- | --- | --- | --- | --- | --- | --- |
| Sc | 2 | 2.869 | 18.125 | 41.836 | 79.107 | 111 | 2.57 | 0.65 |
| Sc | 2 | 2.867 | 18.151 | 41.823 | 79.100 | 111 | 2.56 | 0.65 |
| Sc | 2 | 2.870 | 18.093 | 41.825 | 79.102 | 111 | 2.56 | 0.65 |
| Sc | 2 | 2.863 | 18.206 | 41.843 | 79.110 | 111 | 2.58 | 0.65 |
| Sn | 2 | 2.974 | 8.330 | 39.488 | 77.913 | 67 | 0.23 | 0.06 |
| Sn | 2 | 2.971 | 8.319 | 39.487 | 77.912 | 67 | 0.23 | 0.06 |
| I | 2 | 2.877 | 7.391 | 39.312 | 77.824 | 54 | 0.16 | 0.04 |
| I | 2 | 2.870 | 7.614 | 39.382 | 77.860 | 61 | 0.18 | 0.05 |
| I | 2 | 2.877 | 7.508 | 39.364 | 77.851 | 59 | 0.18 | 0.04 |
| I | 2 | 2.870 | 7.706 | 39.398 | 77.868 | 63 | 0.19 | 0.05 |
| I | 2 | 2.875 | 7.516 | 39.367 | 77.852 | 60 | 0.18 | 0.04 |
| I | 2 | 2.887 | 7.161 | 39.308 | 77.822 | 54 | 0.16 | 0.04 |
| I | 2 | 2.866 | 7.355 | 39.309 | 77.823 | 54 | 0.16 | 0.04 |
| I | 2 | 2.869 | 7.639 | 39.384 | 77.861 | 61 | 0.18 | 0.05 |
| I | 2 | 2.875 | 7.341 | 39.332 | 77.834 | 56 | 0.17 | 0.04 |
| I | 2 | 2.875 | 7.358 | 39.308 | 77.822 | 54 | 0.16 | 0.04 |
| I | 2 | 2.870 | 7.709 | 39.400 | 77.869 | 63 | 0.19 | 0.05 |
| I | 2 | 2.863 | 7.775 | 39.409 | 77.874 | 64 | 0.19 | 0.05 |
| I | 2 | 2.875 | 7.356 | 39.307 | 77.822 | 53 | 0.16 | 0.04 |
| I | 2 | 2.878 | 7.310 | 39.329 | 77.833 | 56 | 0.17 | 0.04 |
| I | 2 | 2.880 | 7.169 | 39.310 | 77.823 | 54 | 0.16 | 0.04 |
| I | 2 | 2.867 | 7.752 | 39.406 | 77.872 | 64 | 0.19 | 0.05 |

### Limits

As a test, six supercells were drawn from the harmonic phonons' own distribution of displacements, with zero-point motion. This is the rms force that the harmonic constants miss in them, as a share of the whole, at the first of 100, 300 and 600 K where it passes 40%. The test's supercell is smaller than the phonons', and has harmonic constants of its own. A large share need not shift an element's mean frequency much.

| T (K) | All atoms of S7 | Sc | Sn | I |
| --- | --- | --- | --- | --- |
| 600 | 37% | 35% | 43% | 37% |

The motion is harmonic, so the peaks are symmetric. These values have no error bar of their own. With the force constants interpolated between the supercell's own wave vectors, S7 has imaginary modes down to 0.17i THz, which are left out of any sum that meets them. At q = (0, 1/5, −1/10) in the conventional cell's reciprocal axes, interpolation gives 0.17i THz, and a supercell that holds that wave vector gives 0.19 THz. So that mode is an artefact of the interpolation. For Sn in S7 43% of the rms force isn't harmonic at 600 K, so that element's motion is rough from there. No separate long-range electric term is added to the phonons, so the splitting of longitudinal from transverse optical modes is missing at Γ and rough near it.

## Optical properties of Sc2SnI8 in polymorph S7

It is one ordered structure, in space group P-1.

#### Set-up

The cell has 44 atoms, and these vectors in Å, which fix the axes x, y and z and all fractional coordinates: a₁ = (7.3891, 0.0043, 0.0034); a₂ = (-1.1106, 15.1771, 0.0130); a₃ = (0.0007, -7.3137, 15.4929). The ground state is that of r²SCAN+rVV10 in VASP, at 600 eV on a 3×2×1 mesh, with 368 valence electrons.

```
       N       E                     dE             d eps       ncg     rms          rms(c)
DAV:   1    -0.103679431185E+04   -0.10368E+04   -0.10570E+01  3000   0.135E+01    0.677E+00
DAV:   2    -0.103669742409E+04    0.96888E-01   -0.14117E+00  3585   0.713E+00    0.463E+00
DAV:   3    -0.103673412991E+04   -0.36706E-01   -0.25752E-01  3240   0.240E+00    0.162E+00
DAV:   4    -0.103673706813E+04   -0.29382E-02   -0.49104E-02  3540   0.122E+00    0.561E-01
DAV:   5    -0.103673735350E+04   -0.28537E-03   -0.87468E-03  3330   0.454E-01    0.221E-01
DAV:   6    -0.103673720720E+04    0.14630E-03   -0.14390E-03  3525   0.225E-01    0.155E-01
DAV:   7    -0.103673676020E+04    0.44700E-03   -0.75161E-04  2925   0.115E-01    0.618E-02
DAV:   8    -0.103673686538E+04   -0.10518E-03   -0.93005E-05  2010   0.583E-02    0.258E-02
DAV:   9    -0.103673683109E+04    0.34298E-04   -0.13614E-05  1365   0.445E-02    0.135E-02
DAV:  10    -0.103673673339E+04    0.97694E-04   -0.21128E-05  1530   0.389E-02    0.549E-03
DAV:  11    -0.103673673258E+04    0.81141E-06   -0.69238E-06  1320   0.357E-02
   1 F= -.10367367E+04 E0= -.10367367E+04  d E =-.884816E-37
```

Its density was then held while many empty bands were found on other meshes. ε₂ is the sum of the squared dipoles of all the vertical transitions at each energy, integrated by tetrahedra, and ε₁ follows from it by the Kramers–Kronig relation. This treats electrons and holes as independent, so it has no excitons, no local fields and no transitions that need a phonon. These are the optical run's main settings.

```
ENCUT = 600
NBANDS = 656
ISMEAR = -5
SIGMA = 0.03
METAGGA = R2SCAN
LUSE_VDW = True
BPARAM = 11.95
CPARAM = 0.0093
ICHARG = 11
LOPTICS = True
OMEGAMAX = 120
NEDOS = 12001
CSHIFT = 1e-06
```

#### Convergence

On the 2×2×2 mesh VASP's real part begins with the static tensor:

```
  frequency dependent      REAL DIELECTRIC FUNCTION (independent particle, no local field effects) density-density
     E(ev)        X           Y           Z          XY          YZ          ZX
    0.000000    5.985045    5.546030    5.972634    0.041473   -0.264929    0.010261
```

On the 3×2×2 mesh VASP's real part begins with the static tensor:

```
  frequency dependent      REAL DIELECTRIC FUNCTION (independent particle, no local field effects) density-density
     E(ev)        X           Y           Z          XY          YZ          ZX
    0.000000    6.045575    5.556551    5.989300    0.048656   -0.265017    0.012850
```

| Mesh | Distinct points | Bands | Complete to (eV) | Least direct gap (eV) | ε₁(0) along x | Along y | Along z | Mean |
| --- | --- | --- | --- | --- | --- | --- | --- | --- |
| 2×2×2 | 8 | 660 | 21.95 | 1.925 | 5.985 | 5.546 | 5.973 | 5.835 |
| 3×2×2 | 8 | 660 | 22.03 | 1.925 | 6.046 | 5.557 | 5.989 | 5.864 |

A run is complete up to its top band's lowest level, measured from the valence top. VASP rounds the number of bands up to suit its processors, so two meshes can have unlike numbers. The finer mesh is the one used from here on. As a check, the static limit was also summed directly from the dipoles at the mesh's points, as ε = 1 + (8π e²/V) Σ w r²/ΔE, where r² is the squared dipole as a mean over x, y and z, with e² = 14.400 eV Å, V = 1738.24 Å³ and w each point's weight with its spins. That gives 5.853, against 5.864 from VASP. Up to 19 eV, where both runs are complete, this sum is 5.788 on the coarser mesh and 5.799 on the finer. The table shows how this sum and the oscillator strengths build up with the transitions' energy.

| Up to (eV) | ε₁(0) so far | Electrons' worth of strength |
| --- | --- | --- |
| 2 | 1.010 | 0.05 |
| 3 | 1.631 | 5.27 |
| 4 | 2.497 | 18.97 |
| 5 | 3.484 | 44.02 |
| 6 | 4.054 | 65.03 |
| 7 | 4.290 | 77.59 |
| 8 | 4.605 | 100.11 |
| 9 | 4.964 | 132.81 |
| 10 | 5.271 | 167.64 |
| 12 | 5.587 | 214.35 |
| 14 | 5.701 | 238.11 |
| 16 | 5.760 | 254.65 |
| 18 | 5.790 | 265.36 |
| 20 | 5.806 | 272.59 |
| 22 | 5.815 | 277.88 |
| 24 | 5.820 | 281.16 |
| 26 | 5.824 | 284.18 |
| 28 | 5.824 | 284.28 |
| 30 | 5.824 | 284.64 |
| all | 5.853 | 325.28 |

A complete set of bands would give about the cell's 368 electrons, so 43 are missing, all in transitions above 22.03 eV. One electron's strength at the energy ΔE adds (4π e² ħ²/mV)/ΔE² = 0.79 eV²/ΔE² to the static permittivity. So the permittivity here is too low, by at most 43 × 0.79/22.03² = 0.07, and by less as far as those transitions lie higher.

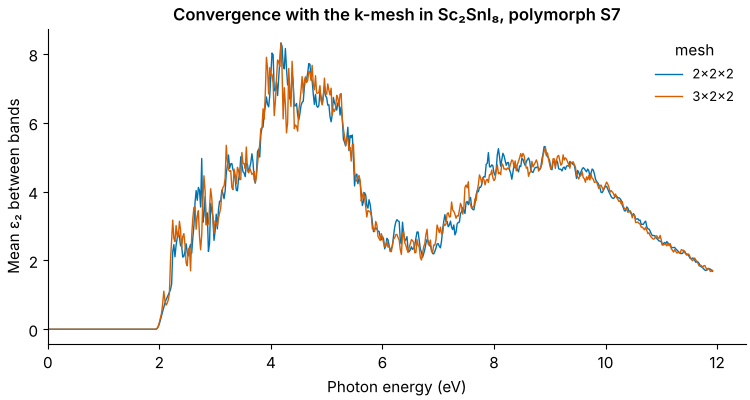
The mean ε₂ of transitions between bands on each k-mesh, as calculated, with no shift and no further smoothing.

#### The gap

The band edges were sought on the finer mesh and in a further run at the held density, at Γ and at the band edges' own points. These are VASP's levels in eV round the gap, where the edges and the least direct gap lie.

```
 k-point     1 :       0.0000    0.0000    0.5000
  band No.  band energies     occupation
    183       2.5354      2.00000
    184       2.5582      2.00000
    185       4.4837      0.00000
    186       4.5104      0.00000
 k-point     2 :       0.3333    0.5000    0.0000
  band No.  band energies     occupation
    183       2.3209      2.00000
    184       2.3709      2.00000
    185       4.4591      0.00000
    186       4.4636      0.00000
```

So r²SCAN+rVV10 has the valence top at (0, 0, 0.5) and the conduction bottom at (0.333, 0.5, 0), and its gap is 4.4591 − 2.5582 = 1.901 eV. The least direct gap is 1.925 eV, at (0, 0, 0.5).

A semilocal functional tends to make gaps too narrow, so the levels were calculated again in the hybrid HSE06. A gap needs fewer k-points than a spectrum does. It was run at 500 eV on a 2×2×1 mesh, with the band edges' own points added at no weight where the mesh lacks them. r²SCAN was run first with the same settings and no rVV10, to give the starting orbitals and a gap to compare with.

```
 k-point     5 :       0.0000    0.0000    0.5000
  band No.  band energies     occupation
    183       2.5371      2.00000
    184       2.5591      2.00000
    185       4.4981      0.00000
    186       4.5242      0.00000
 k-point     4 :       0.5000    0.5000    0.0000
  band No.  band energies     occupation
    183       2.2149      2.00000
    184       2.2224      2.00000
    185       4.4426      0.00000
    186       4.4496      0.00000
```

Its gap is 4.4426 − 2.5591 = 1.883 eV, and its least direct gap among these few points 1.939 eV. The hybrid then took these settings and cycles.

```
ENCUT = 500
NBANDS = 240
GGA = PE
LHFCALC = True
HFSCREEN = 0.20787
PRECFOCK = Fast
```

```
       N       E                     dE             d eps       ncg     rms          rms(c)
DAV:   1    -0.214609461797E+03   -0.21461E+03   -0.93861E+00  4800   0.137E+01    0.173E+00
DAV:   2    -0.214717338504E+03   -0.10788E+00   -0.16082E+00  5760   0.657E+00    0.156E+00
DAV:   3    -0.214687478450E+03    0.29860E-01   -0.21654E-01  5408   0.204E+00    0.111E+00
DAV:   4    -0.214689599287E+03   -0.21208E-02   -0.67143E-02  5472   0.114E+00    0.825E-01
DAV:   5    -0.214691538360E+03   -0.19391E-02   -0.10545E-02  4480   0.520E-01    0.632E-01
DAV:   6    -0.214691126185E+03    0.41218E-03   -0.18434E-03  2784   0.310E-01    0.478E-01
DAV:   7    -0.214690852068E+03    0.27412E-03   -0.11182E-03  2544   0.305E-01
   1 F= -.21469085E+03 E0= -.21469085E+03  d E =-.203204E-22
```

These are its levels at every point that was run.

```
 k-point     1 :       0.0000    0.0000    0.0000
  band No.  band energies     occupation
    183       2.1690      2.00000
    184       2.1926      2.00000
    185       4.9035      0.00000
    186       4.9798      0.00000
 k-point     2 :       0.5000    0.0000    0.0000
  band No.  band energies     occupation
    183       1.9664      2.00000
    184       2.0198      2.00000
    185       4.8595      0.00000
    186       4.8707      0.00000
 k-point     3 :       0.0000    0.5000    0.0000
  band No.  band energies     occupation
    183       2.2045      2.00000
    184       2.2448      2.00000
    185       4.9429      0.00000
    186       4.9535      0.00000
 k-point     4 :       0.5000    0.5000    0.0000
  band No.  band energies     occupation
    183       1.9607      2.00000
    184       1.9698      2.00000
    185       4.8509      0.00000
    186       4.8599      0.00000
 k-point     5 :       0.0000    0.0000    0.5000
  band No.  band energies     occupation
    183       2.2997      2.00000
    184       2.3196      2.00000
    185       4.9101      0.00000
    186       4.9370      0.00000
 k-point     6 :       0.3333    0.5000    0.0000
  band No.  band energies     occupation
    183       2.0786      2.00000
    184       2.1301      2.00000
    185       4.8867      0.00000
    186       4.8881      0.00000
```

The valence top lies at (0, 0, 0.5) and the conduction bottom at (0.5, 0.5, 0), so the gap is 4.8509 − 2.3196 = 2.531 eV. Among these points the least direct gap is 2.591 eV, at (0, 0, 0.5). At the same settings the hybrid thus changes the gap by +0.648 eV. Those settings, with no rVV10, a lower cutoff and fewer points, take the gap from r²SCAN+rVV10's 1.901 to 1.883 eV, which no error bar here covers. Against the gap of the spectrum's own bands, HSE06's lies 2.5313 − 1.9009 = 0.6304 eV higher. Moving all their empty levels up by that puts their least direct gap at 1.925 + 0.630 = 2.56 eV.

For an error bar both were run again on a 2×1×1 mesh. First r²SCAN, then HSE06:

```
 k-point     3 :       0.0000    0.0000    0.5000
  band No.  band energies     occupation
    183       2.5373      1.99976
    184       2.5592      1.99179
    185       4.4976      0.00000
    186       4.5238      0.00000
 k-point     2 :       0.5000    0.0000    0.0000
  band No.  band energies     occupation
    183       2.2231      2.00000
    184       2.2714      2.00000
    185       4.4508      0.00000
    186       4.4616      0.00000
```

```
 k-point     3 :       0.0000    0.0000    0.5000
  band No.  band energies     occupation
    183       2.3002      1.99995
    184       2.3198      1.99822
    185       4.9073      0.00000
    186       4.9346      0.00000
 k-point     2 :       0.5000    0.0000    0.0000
  band No.  band energies     occupation
    183       1.9661      2.00000
    184       2.0198      2.00000
    185       4.8571      0.00000
    186       4.8686      0.00000
```

Here the gaps are 4.4508 − 2.5592 = 1.892 eV and 4.8571 − 2.3198 = 2.537 eV, so the hybrid's change is +0.646 eV. HSE06's gaps on the two meshes differ by |2.5313 − 2.5373| = 0.0060 eV.

Heavy atoms' orbitals make up part of the band edges, so r²SCAN was also run with spinors and spin–orbit coupling, self-consistently on a 2×1×1 mesh with the band edges' own points added. Without the coupling it gave edges that are already printed above. These are the edges with it, where each level holds one electron.

```
 k-point     3 :       0.0000    0.0000    0.5000
  band No.  band energies     occupation
    365       2.6368      0.99996
    366       2.6369      0.99996
    367       2.6809      0.96965
    368       2.6812      0.96896
    369       4.5163      0.00000
    370       4.5181      0.00000
    371       4.5433      0.00000
    372       4.5452      0.00000
 k-point     2 :       0.5000    0.0000    0.0000
  band No.  band energies     occupation
    365       2.3195      1.00000
    366       2.3195      1.00000
    367       2.3677      1.00000
    368       2.3677      1.00000
    369       4.4652      0.00000
    370       4.4652      0.00000
    371       4.4759      0.00000
    372       4.4762      0.00000
```

The gap goes from 4.4508 − 2.5592 = 1.892 eV to 4.4652 − 2.6812 = 1.784 eV, a change of -0.108 eV. Added to HSE06's gap, that gives 2.42 eV. The spectrum below leaves the coupling out.

#### Which transitions are allowed

A transition's oscillator strength along an axis is f = ΔE |r|² / (ħ²/2m), with r the dipole between its two states, read from VASP's file WAVEDER. It is added up over degenerate levels, for one spin. ħ²/2m is 3.810 eV Å². Here and below, physical constants are CODATA's. V1 is the highest filled band and C1 the lowest empty one. Here a transition counts as allowed if f reaches 0.05 along some axis, as forbidden if it stays under 0.001, and as weak in between. These are the lowest at the points of the further run, among those from at most the 11 highest filled bands to at most the 7 lowest empty ones, with r²SCAN+rVV10's own energies.

At (0, 0, 0.5):

| ΔE (eV) | From | To | r² along x, y, z (Å²) | f along x | f along y | f along z | Kind |
| --- | --- | --- | --- | --- | --- | --- | --- |
| 1.925 | V1 (I p 77% and Sn s 17%) | C1 (Sc d 89%) | 0.0000, 0.0000, 0.0000 | 0.0000 | 0.0000 | 0.0000 | forbidden |
| 1.948 | V2 (I p 76% and Sn s 18%) | C1 (Sc d 89%) | 0.0002, 0.0162, 0.0821 | 0.0001 | 0.0083 | 0.0420 | weak |
| 1.952 | V1 (I p 77% and Sn s 17%) | C2 (Sc d 89%) | 0.0000, 0.0630, 0.2206 | 0.0000 | 0.0323 | 0.1130 | allowed |
| 1.975 | V2 (I p 76% and Sn s 18%) | C2 (Sc d 89%) | 0.0000, 0.0000, 0.0000 | 0.0000 | 0.0000 | 0.0000 | forbidden |
| 1.977 | V1 (I p 77% and Sn s 17%) | C3 (Sc d 91%) | 0.0022, 0.1193, 0.3314 | 0.0011 | 0.0619 | 0.1720 | allowed |
| 1.986 | V1 (I p 77% and Sn s 17%) | C4 (Sc d 92%) | 0.0000, 0.0000, 0.0000 | 0.0000 | 0.0000 | 0.0000 | forbidden |
| 2.000 | V2 (I p 76% and Sn s 18%) | C3 (Sc d 91%) | 0.0000, 0.0000, 0.0000 | 0.0000 | 0.0000 | 0.0000 | forbidden |
| 2.009 | V2 (I p 76% and Sn s 18%) | C4 (Sc d 92%) | 0.0008, 0.0677, 0.5196 | 0.0004 | 0.0357 | 0.2740 | allowed |
| 2.071 | V1 (I p 77% and Sn s 17%) | C5 (Sc d 89%) | 0.0117, 0.1818, 0.4134 | 0.0063 | 0.0988 | 0.2248 | allowed |
| 2.094 | V2 (I p 76% and Sn s 18%) | C5 (Sc d 89%) | 0.0000, 0.0000, 0.0000 | 0.0000 | 0.0000 | 0.0000 | forbidden |
| 2.129 | V1 (I p 77% and Sn s 17%) | C6 (Sc d 87%) | 0.0000, 0.0000, 0.0000 | 0.0000 | 0.0000 | 0.0000 | forbidden |
| 2.151 | V2 (I p 76% and Sn s 18%) | C6 (Sc d 87%) | 0.0044, 0.0815, 0.5292 | 0.0025 | 0.0460 | 0.2988 | allowed |

At (0.333, 0.5, 0):

| ΔE (eV) | From | To | r² along x, y, z (Å²) | f along x | f along y | f along z | Kind |
| --- | --- | --- | --- | --- | --- | --- | --- |
| 2.088 | V1 (I p 74% and Sn s 19%) | C1 (Sc d 90%) | 0.0004, 0.0248, 0.1710 | 0.0002 | 0.0136 | 0.0937 | allowed |
| 2.093 | V1 (I p 74% and Sn s 19%) | C2 (Sc d 90%) | 0.0841, 0.0038, 0.0028 | 0.0462 | 0.0021 | 0.0015 | weak |
| 2.138 | V2 (I p 74% and Sn s 19%) | C1 (Sc d 90%) | 0.0017, 0.0068, 0.0120 | 0.0010 | 0.0038 | 0.0067 | weak |
| 2.143 | V2 (I p 74% and Sn s 19%) | C2 (Sc d 90%) | 0.0130, 0.0007, 0.0046 | 0.0073 | 0.0004 | 0.0026 | weak |
| 2.150 | V1 (I p 74% and Sn s 19%) | C3 (Sc d 88%) | 0.0027, 0.0002, 0.0086 | 0.0015 | 0.0001 | 0.0049 | weak |
| 2.156 | V1 (I p 74% and Sn s 19%) | C4 (Sc d 89%) | 0.0001, 0.0002, 0.0101 | 0.0001 | 0.0001 | 0.0057 | weak |
| 2.200 | V2 (I p 74% and Sn s 19%) | C3 (Sc d 88%) | 0.1380, 0.0004, 0.0023 | 0.0797 | 0.0003 | 0.0013 | allowed |
| 2.206 | V2 (I p 74% and Sn s 19%) | C4 (Sc d 89%) | 0.0000, 0.0289, 0.1043 | 0.0000 | 0.0167 | 0.0604 | allowed |
| 2.228 | V1 (I p 74% and Sn s 19%) | C5 (Sc d 89%) | 0.0006, 0.0646, 0.1368 | 0.0003 | 0.0378 | 0.0800 | allowed |
| 2.237 | V3 (I p 77% and Sn s 17%) | C1 (Sc d 90%) | 0.0003, 0.0006, 0.0005 | 0.0002 | 0.0003 | 0.0003 | forbidden |
| 2.242 | V3 (I p 77% and Sn s 17%) | C2 (Sc d 90%) | 0.0056, 0.0452, 0.1077 | 0.0033 | 0.0266 | 0.0634 | allowed |
| 2.257 | V1 (I p 74% and Sn s 19%) | C6 (Sc d 89%) | 0.3091, 0.0001, 0.0067 | 0.1831 | 0.0001 | 0.0040 | allowed |

At Γ:

| ΔE (eV) | From | To | r² along x, y, z (Å²) | f along x | f along y | f along z | Kind |
| --- | --- | --- | --- | --- | --- | --- | --- |
| 2.067 | V1 (I p 71% and Sn s 20%) | C1 (Sc d 87%) | 0.0000, 0.0000, 0.0000 | 0.0000 | 0.0000 | 0.0000 | forbidden |
| 2.076 | V2 (I p 72% and Sn s 20%) | C1 (Sc d 87%) | 0.0000, 0.0091, 0.0473 | 0.0000 | 0.0050 | 0.0258 | weak |
| 2.115 | V1 (I p 71% and Sn s 20%) | C2 (Sc d 91%) | 0.0029, 0.0015, 0.0236 | 0.0016 | 0.0009 | 0.0131 | weak |
| 2.124 | V2 (I p 72% and Sn s 20%) | C2 (Sc d 91%) | 0.0000, 0.0000, 0.0000 | 0.0000 | 0.0000 | 0.0000 | forbidden |
| 2.137 | V1 (I p 71% and Sn s 20%) | C3 (Sc d 92%) | 0.0000, 0.0000, 0.0000 | 0.0000 | 0.0000 | 0.0000 | forbidden |
| 2.146 | V2 (I p 72% and Sn s 20%) | C3 (Sc d 92%) | 0.0011, 0.0009, 0.0005 | 0.0006 | 0.0005 | 0.0003 | forbidden |
| 2.151 | V1 (I p 71% and Sn s 20%) | C4 (Sc d 87%) | 0.0000, 0.0018, 0.0184 | 0.0000 | 0.0010 | 0.0104 | weak |
| 2.160 | V2 (I p 72% and Sn s 20%) | C4 (Sc d 87%) | 0.0000, 0.0000, 0.0000 | 0.0000 | 0.0000 | 0.0000 | forbidden |
| 2.221 | V1 (I p 71% and Sn s 20%) | C5 (Sc d 90%) | 0.0018, 0.0093, 0.0002 | 0.0011 | 0.0054 | 0.0001 | weak |
| 2.230 | V2 (I p 72% and Sn s 20%) | C5 (Sc d 90%) | 0.0000, 0.0000, 0.0000 | 0.0000 | 0.0000 | 0.0000 | forbidden |
| 2.234 | V1 (I p 71% and Sn s 20%) | C6 (Sc d 90%) | 0.0000, 0.0000, 0.0000 | 0.0000 | 0.0000 | 0.0000 | forbidden |
| 2.244 | V2 (I p 72% and Sn s 20%) | C6 (Sc d 90%) | 0.0091, 0.0046, 0.0004 | 0.0054 | 0.0027 | 0.0002 | weak |

The lowest transition, at (0, 0, 0.5), goes from I p 77% and Sn s 17% to Sc d 89%. It is forbidden. The lowest allowed one at the points listed lies 0.027 eV higher, at (0, 0, 0.5).

#### The spectrum

These are rows of VASP's imaginary part, every 0.1 eV and then every 0.5, on the 3×2×2 mesh, from just under the gap, before any shift.

```
  frequency dependent IMAGINARY DIELECTRIC FUNCTION (independent particle, no local field effects) density-density
     E(ev)      X         Y         Z        XY        YZ        ZX
    1.700000    0.000000    0.000000    0.000000    0.000000    0.000000    0.000000
    1.800000    0.000000    0.000000    0.000000    0.000000    0.000000    0.000000
    1.900000    0.000000    0.000000    0.000000    0.000000    0.000000    0.000000
    2.000000    0.050973    0.100187    0.444983   -0.006336   -0.200752    0.015712
    2.100000    0.175058    0.386306    1.861021    0.011467   -0.770430    0.021090
    2.200000    1.132430    1.026127    3.634171    0.233307   -1.804895   -0.405619
    2.300000    2.002219    1.400854    6.007405   -0.035372   -2.629937   -0.005086
    2.400000    4.539099    0.642298    1.862950   -0.286888   -0.690260    0.024420
    2.500000    2.699420    0.816814    2.205370   -0.073827   -0.889564   -0.133466
    2.600000    6.531246    0.938542    1.925401   -0.110714   -0.358989    0.307407
    2.700000    5.945040    1.441755    3.113351   -0.045433   -1.049148   -0.172422
    2.800000    5.852285    2.033639    5.121078   -0.135527   -1.321701   -0.061059
    2.900000    3.463624    2.581427    4.785818   -0.007529   -2.327952   -0.014029
    3.000000    3.267102    2.493752    3.903252    0.154759   -0.933500   -0.322242
    3.100000    3.388571    2.941159    3.629005    0.467864   -0.241882    0.354267
    3.200000    4.926657    6.809401    4.979348    1.855158    1.851405    1.516212
    3.300000    3.433394    4.879236    4.049397    0.415979    0.542237    0.300088
    3.400000    4.408149    4.762230    5.218018   -0.288884    0.450029    0.253859
    3.500000    4.595924    4.954931    4.411597   -0.326737    0.346415    0.003211
    3.600000    5.148979    4.377866    4.278317    0.175086    0.469378    0.190935
    3.700000    5.076668    5.463866    3.865420   -0.357090    0.392884   -0.468760
    3.800000    5.561738    4.748791    5.270167   -1.129803   -0.066499   -0.661539
    3.900000    8.824051    5.822421    5.576457   -0.813617    0.072509   -0.951149
    4.000000    7.900905    7.950045    5.822982    0.201921   -0.038145   -0.149296
    4.100000    8.144978    5.863785    8.388329    0.846780   -1.065221    0.271304
    4.200000    9.442340    6.986676    6.728462    2.554059   -0.385806    1.266725
    4.300000    5.867533    5.516409    6.309090    0.288282   -0.620879    0.159650
    4.400000    8.351171    5.815239    7.827005    1.100525   -0.404680    1.367294
    4.500000    7.382558    5.277927    6.928668   -0.065092   -0.712988    0.398849
    4.600000    6.819836    7.251641    7.750208   -0.798537   -1.076586   -0.691851
    4.700000    7.753019    7.002661    8.287590   -0.309144   -0.606864   -0.009296
    4.800000    6.787444    7.380685    8.641461    0.550479   -0.718558   -0.494600
    4.900000    6.187735    7.117649    6.686012    0.206610   -0.238685    0.575654
    5.000000    6.280831    7.082048    7.012705    0.395097    0.168358   -0.088802
    5.100000    6.214071    6.730159    5.475024    0.750837   -0.139423    0.078039
    5.200000    7.408463    6.699505    6.071698    0.513805   -0.487771    0.321999
    5.300000    6.204864    5.159925    6.239170    0.404928    0.101216    0.037159
    5.400000    4.542191    5.649679    4.620761    0.300487    0.303029    0.180260
    5.500000    4.577029    4.094001    4.396669    0.633134    0.223412    0.277758
    5.600000    4.235852    4.174374    4.342752    0.721139    0.017496    0.133013
    5.700000    3.098748    3.236531    4.349597    0.207096   -0.176454    0.009574
    5.800000    2.745836    3.491390    3.672558   -0.177897    0.058643   -0.034177
    5.900000    2.922068    3.151997    3.235089   -0.015841   -0.410740    0.058886
    6.000000    2.167345    2.984547    2.973804   -0.196357   -0.195865   -0.033072
    6.100000    2.014823    2.479946    2.449551   -0.375584    0.147439   -0.234286
    6.200000    2.388636    3.116081    2.383976   -0.276373    0.374784   -0.151059
    6.300000    2.631193    2.975150    2.446041   -0.297536   -0.048609   -0.133374
    6.400000    2.838874    2.382101    2.447728   -0.310824    0.186113   -0.141732
    6.500000    2.410806    2.415612    2.545726   -0.361735    0.006242   -0.104123
    6.600000    2.312045    2.121252    2.141533   -0.044404    0.038622   -0.044328
    6.700000    1.978805    1.969010    1.761142   -0.223557    0.111627   -0.171013
    6.800000    3.025698    3.001013    2.970406    0.320758    0.023363    0.130176
    6.900000    2.278832    2.239205    2.288544   -0.122622    0.024681   -0.084086
    7.000000    2.883490    2.920466    3.006953   -0.240130   -0.140577   -0.290430
    7.100000    2.493176    3.118173    3.249254    0.083409    0.311225   -0.047633
    7.200000    3.117559    3.543088    3.332622   -0.497795    0.232262   -0.114027
    7.300000    3.455691    3.585615    3.180600   -0.114640    0.194496   -0.145773
    7.400000    3.971913    3.973805    3.024870   -0.090210   -0.005101    0.002425
    7.500000    4.209023    4.529883    3.942043    0.069867    0.282990    0.055321
    7.600000    3.763952    3.878125    2.887251   -0.057523    0.466117    0.235075
    7.700000    4.020828    4.830080    3.580226   -0.448624    0.071496    0.518432
    7.800000    4.559764    4.216658    3.962986    0.117730    0.219269   -0.099480
    7.900000    4.188102    4.452933    4.209018    0.237741   -0.201893   -0.149189
    8.000000    3.914345    4.654964    4.184787   -0.647865   -0.404625   -0.303335
    8.100000    4.368771    4.555413    4.818573   -0.414620    0.142271   -0.143590
    8.200000    4.599943    4.826067    4.568870   -0.096440   -0.095282   -0.242025
    8.300000    4.513713    4.684971    5.078666   -0.097390   -0.089145   -0.007945
    8.400000    4.445796    4.707721    4.601736   -0.364725    0.476613    0.103053
    8.500000    4.379715    4.793862    5.532037    0.200382   -0.035460   -0.181049
    8.600000    4.455961    4.699189    5.230829   -0.194991    0.664198   -0.198768
    8.700000    4.297557    4.944903    4.550035    0.020556    0.297429   -0.011262
    8.800000    4.344814    5.050458    4.212168   -0.023721    0.036407   -0.034389
    8.900000    5.016349    5.241258    4.658940    0.202470    0.125004    0.213768
    9.000000    4.244627    5.280241    4.881862    0.057464    0.335701    0.368726
    9.100000    4.449959    5.001601    4.497725    0.259183    0.284326    0.006506
    9.200000    4.729804    4.951665    4.649317   -0.040934    0.120566   -0.024616
    9.300000    4.898880    5.066265    4.848775    0.281623    0.190760    0.151632
    9.400000    4.808512    4.959666    4.532829    0.070540    0.272849    0.209971
    9.500000    4.422202    4.114939    4.697217    0.044458    0.103947   -0.052967
    9.600000    4.332878    4.483805    4.359765   -0.167110    0.151704   -0.131007
    9.700000    4.564645    4.535444    4.462775   -0.103081    0.075503   -0.102342
    9.800000    4.093562    4.204954    4.357180   -0.033038    0.181614    0.146303
    9.900000    3.914436    4.531063    4.107570   -0.261708    0.047087   -0.215496
   10.000000    3.988496    4.365242    4.016983    0.132413    0.174312   -0.088416
   10.100000    3.892190    4.299804    4.109312    0.103751    0.104465   -0.086089
   10.200000    3.646086    3.989710    3.801262   -0.146999    0.120899   -0.131722
   10.300000    3.824052    3.721442    3.687441   -0.087045   -0.143844    0.010887
   10.400000    3.395512    3.442360    3.355545    0.207568   -0.080839   -0.043087
   10.500000    3.200673    3.338555    3.559264   -0.047678   -0.116079    0.067528
   10.600000    2.919365    2.983433    3.199022   -0.013310    0.084394   -0.040552
   10.700000    2.984838    2.699354    3.021674   -0.162200   -0.097210    0.013110
   10.800000    2.655032    2.744033    2.744046   -0.136503    0.106881    0.139299
   10.900000    2.807343    2.820137    2.676349    0.078810   -0.042948   -0.169131
   11.000000    2.600872    2.648001    2.575746    0.083800    0.007089    0.169754
   11.100000    2.231928    2.348093    2.559765    0.049326   -0.053326    0.102638
   11.200000    2.350341    2.255621    2.387526    0.082967   -0.082169    0.001027
   11.300000    2.245228    2.201488    2.299364    0.067216    0.068529   -0.080658
   11.400000    2.398673    2.213568    2.374646    0.000695   -0.039752   -0.094661
   11.500000    2.123191    2.168676    2.247717    0.024909   -0.062187   -0.034917
   11.600000    2.128150    2.035480    2.084080   -0.035094   -0.065536    0.018544
   11.700000    1.834771    1.891771    1.887808   -0.083860   -0.061725   -0.019372
   11.800000    1.777193    1.729636    1.816482   -0.054434   -0.037864    0.003569
   11.900000    1.724570    1.607795    1.767483    0.034775   -0.020348    0.034008
   12.000000    1.769631    1.677923    1.766269    0.023888   -0.056994    0.027494
   12.500000    1.291778    1.447938    1.347174   -0.015602   -0.045545   -0.073022
   13.000000    1.131106    1.048140    1.109271    0.012394   -0.012746   -0.075958
   13.500000    0.950304    0.865472    0.881968   -0.014115    0.001062    0.010862
   14.000000    0.812663    0.730191    0.825727   -0.022348   -0.004357   -0.009191
   14.500000    0.911793    0.839368    0.858903    0.037893   -0.048886    0.044208
   15.000000    0.620094    0.644414    0.624576    0.035021    0.015450   -0.019393
   15.500000    0.603737    0.636818    0.597741    0.008730    0.001517   -0.005972
   16.000000    0.524691    0.570653    0.551068   -0.022407   -0.005766    0.001781
   16.500000    0.428842    0.436656    0.449467    0.006521   -0.002850   -0.005472
   17.000000    0.374999    0.374015    0.368944    0.012842   -0.014610    0.003606
   17.500000    0.350486    0.326296    0.354812    0.005029   -0.007983   -0.013771
   18.000000    0.311582    0.309014    0.317031   -0.013925   -0.012547   -0.001968
   18.500000    0.284127    0.261606    0.268780    0.003995   -0.001646   -0.000188
   19.000000    0.235087    0.225457    0.221025   -0.000146    0.003283   -0.007194
   19.500000    0.204147    0.208238    0.192684    0.004860    0.006621    0.010176
   20.000000    0.201357    0.191192    0.191202   -0.007051   -0.002694   -0.007791
   20.500000    0.159184    0.175531    0.172132   -0.008646   -0.004327   -0.000985
   21.000000    0.149780    0.162338    0.161511    0.002151    0.001594    0.001659
   21.500000    0.147724    0.146759    0.140115    0.002737    0.003795    0.003993
   22.000000    0.131401    0.132978    0.126874   -0.001339    0.002365   -0.000241
```

Every transition under 30 eV was moved up by the 0.630 eV that brings the gap to HSE06's, with its dipole kept, and ε₁ was found again. That takes the mean static permittivity from 5.86 to 5.31, with principal values from 4.96 to 5.50.

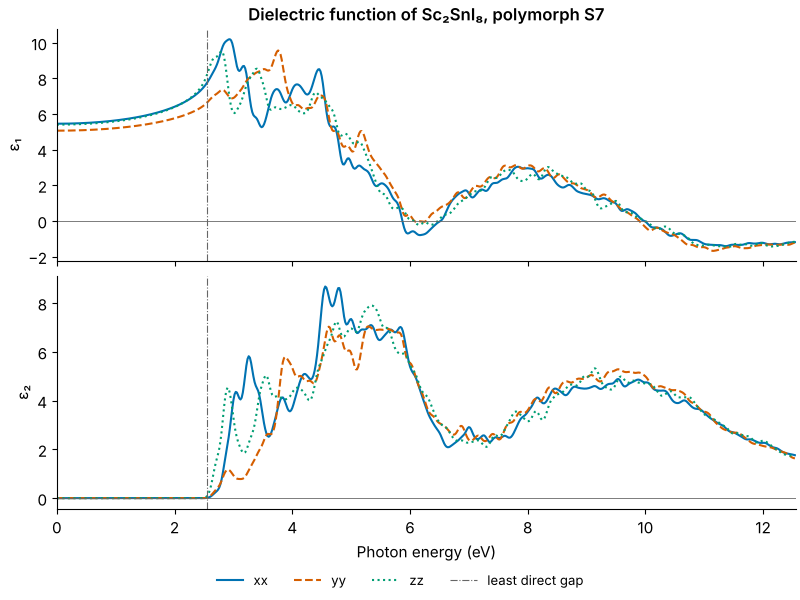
The real (top) and imaginary (bottom) diagonal parts of the dielectric tensor from independent transitions in r²SCAN+rVV10, moved up by 0.63 eV to HSE06's gap, smoothed by 0.05 eV.

The table gives the tensor that results, in the axes above, each value as a mean over 0.02 eV. The complex index is n + ik = √ε, the absorption coefficient is α = 4πk/λ, and the reflectance face on is |(√ε − 1)/(√ε + 1)|². In the table n, k and α are those of the mean of the tensor's diagonal, and R is the mean over its three principal polarisations.

| Energy (eV) | ε₁ xx | ε₁ yy | ε₁ zz | ε₁ xy | ε₁ xz | ε₁ yz | ε₂ xx | ε₂ yy | ε₂ zz | ε₂ xy | ε₂ xz | ε₂ yz | n | k | α (1/µm) | R (%) |
| --- | --- | --- | --- | --- | --- | --- | --- | --- | --- | --- | --- | --- | --- | --- | --- | --- |
| 0.0 | 5.45 | 5.06 | 5.40 | 0.04 | 0.01 | -0.21 | 0.00 | 0.00 | 0.00 | 0.00 | 0.00 | 0.00 | 2.304 | 0.000 | 0.00 | 15.6 |
| 0.5 | 5.50 | 5.10 | 5.45 | 0.04 | 0.01 | -0.21 | 0.00 | 0.00 | 0.00 | 0.00 | 0.00 | 0.00 | 2.313 | 0.000 | 0.00 | 15.7 |
| 1.0 | 5.64 | 5.21 | 5.59 | 0.04 | 0.01 | -0.23 | 0.00 | 0.00 | 0.00 | 0.00 | 0.00 | 0.00 | 2.340 | 0.000 | 0.00 | 16.1 |
| 1.5 | 5.91 | 5.41 | 5.86 | 0.05 | 0.01 | -0.28 | 0.00 | 0.00 | 0.00 | 0.00 | 0.00 | 0.00 | 2.393 | 0.000 | 0.00 | 16.8 |
| 1.6 | 5.99 | 5.46 | 5.94 | 0.05 | 0.01 | -0.29 | 0.00 | 0.00 | 0.00 | 0.00 | 0.00 | 0.00 | 2.408 | 0.000 | 0.00 | 17.0 |
| 1.7 | 6.07 | 5.52 | 6.03 | 0.05 | 0.01 | -0.31 | 0.00 | 0.00 | 0.00 | 0.00 | 0.00 | 0.00 | 2.424 | 0.000 | 0.00 | 17.3 |
| 1.8 | 6.17 | 5.59 | 6.13 | 0.05 | 0.01 | -0.33 | 0.00 | 0.00 | 0.00 | 0.00 | 0.00 | 0.00 | 2.442 | 0.000 | 0.00 | 17.5 |
| 1.9 | 6.28 | 5.67 | 6.25 | 0.05 | 0.01 | -0.35 | 0.00 | 0.00 | 0.00 | 0.00 | 0.00 | 0.00 | 2.463 | 0.000 | 0.00 | 17.8 |
| 2.0 | 6.41 | 5.76 | 6.38 | 0.05 | 0.01 | -0.38 | 0.00 | 0.00 | 0.00 | 0.00 | 0.00 | 0.00 | 2.486 | 0.000 | 0.00 | 18.1 |
| 2.1 | 6.55 | 5.86 | 6.54 | 0.05 | 0.01 | -0.42 | 0.00 | 0.00 | 0.00 | 0.00 | 0.00 | 0.00 | 2.513 | 0.000 | 0.00 | 18.5 |
| 2.2 | 6.72 | 5.97 | 6.73 | 0.05 | 0.01 | -0.47 | 0.00 | 0.00 | 0.00 | 0.00 | 0.00 | 0.00 | 2.545 | 0.000 | 0.00 | 18.9 |
| 2.3 | 6.93 | 6.10 | 6.97 | 0.06 | 0.01 | -0.53 | 0.00 | 0.00 | 0.00 | 0.00 | 0.00 | 0.00 | 2.582 | 0.000 | 0.00 | 19.5 |
| 2.4 | 7.18 | 6.26 | 7.29 | 0.06 | 0.01 | -0.62 | 0.00 | 0.00 | 0.00 | 0.00 | 0.00 | 0.00 | 2.629 | 0.000 | 0.00 | 20.1 |
| 2.5 | 7.50 | 6.47 | 7.74 | 0.06 | 0.00 | -0.77 | 0.00 | 0.00 | 0.00 | 0.00 | 0.00 | 0.00 | 2.691 | 0.000 | 0.00 | 20.9 |
| 2.6 | 7.98 | 6.81 | 8.69 | 0.06 | 0.01 | -1.14 | 0.02 | 0.03 | 0.12 | 0.00 | 0.01 | -0.05 | 2.798 | 0.010 | 0.26 | 22.2 |
| 2.7 | 8.60 | 7.12 | 9.35 | 0.11 | -0.07 | -1.35 | 0.41 | 0.43 | 1.92 | -0.04 | 0.11 | -0.85 | 2.895 | 0.159 | 4.36 | 23.6 |
| 2.8 | 9.72 | 7.50 | 10.06 | 0.12 | -0.16 | -1.66 | 0.41 | 0.54 | 1.86 | 0.08 | -0.14 | -0.90 | 3.020 | 0.155 | 4.41 | 25.1 |
| 2.9 | 9.77 | 7.03 | 7.64 | -0.12 | 0.22 | -0.34 | 2.13 | 1.19 | 4.47 | 0.06 | 0.00 | -2.08 | 2.890 | 0.449 | 13.20 | 25.2 |
| 3.0 | 10.06 | 6.74 | 5.48 | -0.10 | 0.03 | 0.83 | 5.00 | 0.89 | 3.17 | -0.33 | 0.04 | -1.38 | 2.779 | 0.543 | 16.52 | 24.1 |
| 3.1 | 7.36 | 7.22 | 6.46 | 0.26 | 0.06 | 0.49 | 3.69 | 0.79 | 2.13 | -0.14 | -0.17 | -0.84 | 2.680 | 0.411 | 12.91 | 22.2 |
| 3.2 | 9.65 | 7.77 | 7.50 | -0.08 | 0.36 | 0.31 | 4.54 | 0.68 | 1.34 | -0.03 | 0.10 | -0.38 | 2.907 | 0.376 | 12.21 | 24.6 |
| 3.3 | 5.99 | 8.08 | 8.26 | 0.04 | 0.16 | -0.12 | 5.40 | 1.37 | 2.49 | -0.01 | -0.48 | -0.76 | 2.784 | 0.555 | 18.55 | 24.9 |
| 3.4 | 7.08 | 8.42 | 9.38 | 0.22 | 0.26 | -0.39 | 4.67 | 1.76 | 3.26 | -0.35 | -0.01 | -0.75 | 2.932 | 0.551 | 18.98 | 26.0 |
| 3.5 | 5.38 | 8.68 | 7.76 | 0.44 | 0.17 | 0.08 | 3.21 | 1.94 | 4.00 | -0.19 | -0.13 | -1.58 | 2.754 | 0.554 | 19.66 | 23.9 |
| 3.6 | 6.61 | 8.11 | 5.47 | 0.73 | 0.09 | 1.76 | 2.04 | 2.57 | 4.46 | 0.28 | -0.09 | -1.11 | 2.656 | 0.569 | 20.77 | 23.4 |
| 3.7 | 7.41 | 9.25 | 6.52 | 0.66 | 0.47 | 1.78 | 3.17 | 2.60 | 4.13 | 0.58 | 0.01 | -0.64 | 2.840 | 0.581 | 21.79 | 25.0 |
| 3.8 | 7.51 | 10.03 | 6.14 | 0.62 | 0.15 | 1.99 | 4.15 | 4.70 | 3.96 | 0.87 | 0.34 | 0.89 | 2.904 | 0.736 | 28.34 | 25.9 |
| 3.9 | 6.43 | 7.17 | 6.41 | -0.71 | -0.45 | -0.01 | 3.66 | 5.91 | 4.23 | 0.43 | 0.00 | 0.95 | 2.717 | 0.846 | 33.44 | 25.2 |
| 4.0 | 7.55 | 6.29 | 6.54 | -0.80 | -0.18 | 0.14 | 3.33 | 5.69 | 4.07 | -0.09 | -0.02 | 0.42 | 2.726 | 0.800 | 32.44 | 25.1 |
| 4.1 | 7.78 | 6.99 | 6.31 | -0.09 | 0.07 | 0.03 | 4.60 | 5.04 | 4.54 | -0.21 | 0.13 | 0.23 | 2.783 | 0.849 | 35.30 | 26.0 |
| 4.2 | 7.07 | 5.85 | 6.10 | -0.13 | -0.19 | 0.11 | 5.40 | 4.95 | 4.56 | 0.28 | 0.36 | 0.46 | 2.683 | 0.926 | 39.42 | 25.6 |
| 4.3 | 7.11 | 6.22 | 6.53 | -0.69 | -0.52 | -0.12 | 4.78 | 4.87 | 3.90 | 0.23 | 0.06 | 0.29 | 2.705 | 0.834 | 36.36 | 25.1 |
| 4.4 | 8.37 | 6.85 | 7.57 | -0.61 | -0.30 | -0.26 | 5.41 | 4.24 | 5.19 | -0.70 | -0.61 | 0.07 | 2.887 | 0.857 | 38.23 | 27.0 |
| 4.5 | 8.81 | 6.85 | 6.74 | 0.53 | 0.28 | -0.42 | 7.93 | 5.45 | 5.40 | -1.14 | -1.01 | -0.10 | 2.933 | 1.067 | 48.68 | 29.2 |
| 4.6 | 5.40 | 6.68 | 6.42 | 1.66 | 0.52 | -0.49 | 8.29 | 7.07 | 6.25 | -0.40 | 0.03 | 0.02 | 2.797 | 1.288 | 60.04 | 30.9 |
| 4.7 | 5.50 | 4.81 | 6.37 | 1.55 | 0.79 | -1.45 | 7.36 | 5.70 | 6.15 | 0.28 | -0.16 | -0.17 | 2.649 | 1.208 | 57.55 | 28.8 |
| 4.8 | 4.52 | 5.12 | 4.10 | 0.70 | 0.94 | 0.48 | 9.79 | 7.56 | 6.53 | 2.33 | 1.26 | -0.61 | 2.624 | 1.517 | 73.82 | 31.2 |
| 4.9 | 2.83 | 3.98 | 4.68 | 0.03 | -0.60 | -0.02 | 6.44 | 5.69 | 6.28 | 0.19 | 0.48 | -0.41 | 2.352 | 1.305 | 64.81 | 27.5 |
| 5.0 | 3.72 | 3.89 | 4.88 | -0.66 | 0.60 | 0.32 | 7.80 | 6.59 | 6.92 | 0.99 | 0.67 | -0.27 | 2.490 | 1.426 | 72.28 | 30.0 |
| 5.1 | 3.29 | 4.56 | 4.33 | -0.68 | -0.38 | -0.02 | 6.24 | 4.84 | 6.41 | 0.10 | 0.22 | -0.52 | 2.362 | 1.234 | 63.77 | 26.6 |
| 5.2 | 2.61 | 5.15 | 4.09 | -0.60 | -0.90 | 0.06 | 6.81 | 6.61 | 7.88 | -0.62 | -0.10 | -0.91 | 2.458 | 1.445 | 76.16 | 30.3 |
| 5.3 | 3.04 | 3.75 | 3.51 | 0.30 | 0.11 | 0.39 | 7.06 | 7.13 | 7.87 | -0.19 | -0.14 | -0.66 | 2.403 | 1.530 | 82.19 | 31.0 |
| 5.4 | 1.69 | 3.30 | 2.44 | 0.62 | -0.06 | 0.69 | 6.99 | 6.67 | 7.46 | 0.26 | -0.35 | -0.39 | 2.229 | 1.579 | 86.41 | 31.3 |
| 5.5 | 2.28 | 3.04 | 1.27 | 0.42 | 0.68 | 0.92 | 6.59 | 7.02 | 7.32 | -0.14 | -0.18 | -0.76 | 2.181 | 1.600 | 89.17 | 31.6 |
| 5.6 | 1.67 | 2.62 | 1.49 | 0.21 | 0.24 | 0.67 | 6.70 | 7.28 | 7.27 | 0.87 | 0.06 | 0.20 | 2.152 | 1.646 | 93.40 | 32.0 |
| 5.7 | 1.07 | 2.05 | 0.44 | 0.19 | 0.23 | 0.43 | 7.12 | 6.86 | 6.73 | 0.57 | 0.41 | -0.43 | 2.024 | 1.705 | 98.51 | 32.9 |
| 5.8 | 1.28 | 1.57 | 0.84 | -0.12 | -0.08 | 0.41 | 7.11 | 6.62 | 6.08 | 0.34 | 0.78 | 0.19 | 1.994 | 1.656 | 97.36 | 31.8 |
| 5.9 | -0.93 | -0.44 | 0.89 | -0.14 | -0.53 | 0.26 | 6.90 | 6.39 | 6.18 | 0.71 | 0.63 | 0.53 | 1.779 | 1.823 | 109.03 | 35.5 |
| 6.0 | -0.60 | 0.69 | -0.10 | -0.60 | -0.18 | 0.41 | 5.33 | 6.02 | 5.33 | 1.00 | 0.34 | 0.46 | 1.667 | 1.668 | 101.43 | 32.5 |
| 6.1 | -0.56 | -0.09 | -0.16 | -0.19 | 0.09 | 0.61 | 5.45 | 5.11 | 5.55 | 0.39 | 0.36 | 0.09 | 1.598 | 1.680 | 103.88 | 33.3 |
| 6.2 | -0.68 | 0.15 | -0.09 | -0.21 | -0.28 | 0.11 | 4.28 | 4.63 | 4.39 | 0.49 | 0.38 | 0.28 | 1.454 | 1.523 | 95.73 | 30.2 |
| 6.3 | -0.73 | -0.01 | 0.00 | -0.81 | -0.39 | 0.04 | 3.52 | 3.67 | 4.50 | 0.44 | 0.03 | -0.21 | 1.352 | 1.441 | 92.00 | 29.1 |
| 6.4 | -0.43 | 0.56 | -0.06 | -0.75 | -0.36 | 0.21 | 3.06 | 3.63 | 3.57 | -0.20 | 0.08 | 0.26 | 1.312 | 1.303 | 84.53 | 26.7 |
| 6.5 | 0.10 | 0.88 | 0.22 | -0.53 | -0.03 | 0.20 | 2.77 | 3.11 | 3.06 | 0.03 | 0.02 | -0.26 | 1.304 | 1.142 | 75.24 | 21.7 |
| 6.6 | 0.43 | 0.98 | 0.47 | -0.46 | -0.26 | 0.18 | 1.94 | 3.04 | 3.04 | -0.10 | -0.06 | 0.05 | 1.299 | 1.029 | 68.86 | 18.6 |
| 6.7 | 1.15 | 1.18 | 0.51 | -0.45 | -0.26 | 0.38 | 2.15 | 2.71 | 2.60 | -0.41 | -0.18 | 0.02 | 1.343 | 0.927 | 62.92 | 16.1 |
| 6.8 | 1.45 | 1.84 | 1.05 | -0.29 | -0.22 | 0.38 | 2.21 | 2.52 | 2.34 | -0.27 | -0.05 | 0.11 | 1.452 | 0.811 | 55.92 | 13.4 |
| 6.9 | 1.57 | 1.20 | 1.14 | -0.24 | -0.03 | 0.14 | 2.59 | 3.14 | 2.41 | -0.30 | -0.31 | 0.10 | 1.468 | 0.924 | 64.59 | 15.4 |
| 7.0 | 1.74 | 1.59 | 1.54 | -0.17 | -0.04 | 0.18 | 3.93 | 2.31 | 2.16 | -0.44 | -0.13 | 0.30 | 1.559 | 0.899 | 63.75 | 14.8 |
| 7.1 | 1.48 | 2.03 | 1.74 | 0.05 | 0.02 | 0.09 | 2.35 | 2.41 | 2.13 | -0.26 | -0.04 | -0.04 | 1.523 | 0.754 | 54.29 | 12.2 |
| 7.2 | 1.78 | 1.66 | 1.53 | 0.26 | -0.16 | 0.23 | 2.39 | 2.51 | 2.23 | -0.21 | 0.05 | 0.23 | 1.509 | 0.787 | 57.43 | 12.8 |
| 7.3 | 1.26 | 2.27 | 1.94 | 0.09 | -0.02 | 0.18 | 2.52 | 2.31 | 1.90 | -0.24 | -0.23 | -0.01 | 1.535 | 0.731 | 54.05 | 12.1 |
| 7.4 | 2.39 | 2.54 | 2.58 | 0.23 | 0.18 | 0.10 | 2.47 | 2.82 | 2.57 | 0.05 | -0.04 | 0.07 | 1.751 | 0.748 | 56.09 | 13.8 |
| 7.5 | 2.01 | 2.43 | 2.28 | -0.23 | -0.09 | 0.04 | 2.45 | 2.39 | 2.45 | 0.20 | -0.12 | 0.12 | 1.666 | 0.730 | 55.46 | 12.9 |
| 7.6 | 2.49 | 3.32 | 2.99 | -0.14 | -0.17 | 0.12 | 2.73 | 2.98 | 2.71 | 0.06 | -0.17 | 0.02 | 1.869 | 0.750 | 57.77 | 15.0 |
| 7.7 | 2.66 | 2.88 | 2.86 | -0.18 | 0.16 | 0.19 | 2.23 | 3.08 | 3.01 | 0.09 | -0.21 | 0.02 | 1.836 | 0.755 | 58.94 | 14.8 |
| 7.8 | 3.10 | 3.33 | 2.27 | -0.14 | -0.08 | 0.33 | 2.86 | 3.37 | 3.87 | -0.27 | 0.09 | -0.01 | 1.917 | 0.879 | 69.48 | 17.6 |
| 7.9 | 2.97 | 2.71 | 2.09 | 0.34 | 0.17 | 0.22 | 3.46 | 3.46 | 3.41 | -0.14 | -0.30 | 0.22 | 1.857 | 0.928 | 74.29 | 17.9 |
| 8.0 | 3.18 | 3.20 | 2.33 | 0.06 | 0.08 | 0.18 | 3.59 | 3.43 | 3.09 | 0.06 | 0.15 | -0.07 | 1.917 | 0.879 | 71.27 | 17.4 |
| 8.1 | 3.24 | 3.27 | 2.98 | -0.17 | 0.03 | 0.36 | 3.77 | 4.07 | 3.59 | 0.27 | 0.20 | 0.35 | 2.014 | 0.946 | 77.66 | 19.2 |
| 8.2 | 2.10 | 2.63 | 2.02 | -0.29 | 0.09 | 0.14 | 3.97 | 3.66 | 3.32 | -0.09 | 0.16 | 0.43 | 1.809 | 1.009 | 83.88 | 18.8 |
| 8.3 | 2.50 | 3.06 | 3.09 | -0.20 | 0.03 | -0.05 | 3.82 | 4.31 | 3.17 | -0.33 | 0.09 | 0.35 | 1.953 | 0.965 | 81.20 | 19.1 |
| 8.4 | 2.61 | 2.29 | 2.68 | 0.24 | -0.15 | -0.12 | 4.22 | 4.63 | 4.13 | -0.25 | -0.14 | 0.18 | 1.942 | 1.114 | 94.83 | 21.6 |
| 8.5 | 1.91 | 2.74 | 2.65 | -0.36 | -0.28 | -0.28 | 4.48 | 4.12 | 4.42 | 0.52 | 0.14 | 0.07 | 1.925 | 1.128 | 97.19 | 21.9 |
| 8.6 | 1.65 | 2.33 | 2.51 | -0.53 | -0.24 | -0.12 | 4.41 | 4.83 | 4.32 | -0.36 | -0.12 | 0.03 | 1.895 | 1.193 | 103.98 | 22.9 |
| 8.7 | 2.04 | 1.94 | 2.30 | 0.00 | 0.04 | 0.11 | 4.36 | 4.87 | 4.73 | -0.41 | -0.31 | 0.33 | 1.897 | 1.227 | 108.16 | 23.2 |
| 8.8 | 1.67 | 2.10 | 1.97 | 0.22 | 0.05 | -0.07 | 4.67 | 4.84 | 4.64 | -0.33 | -0.18 | -0.17 | 1.871 | 1.260 | 112.42 | 23.9 |
| 8.9 | 1.63 | 1.74 | 2.32 | 0.20 | 0.14 | 0.19 | 4.60 | 4.78 | 4.66 | -0.17 | 0.13 | 0.00 | 1.863 | 1.256 | 113.26 | 23.8 |
| 9.0 | 1.57 | 1.75 | 1.49 | -0.04 | 0.15 | 0.34 | 4.51 | 4.95 | 4.92 | -0.17 | 0.23 | 0.19 | 1.825 | 1.313 | 119.82 | 24.8 |
| 9.1 | 1.50 | 1.34 | 1.81 | 0.32 | -0.14 | -0.02 | 4.56 | 5.21 | 5.35 | 0.09 | -0.07 | 0.19 | 1.847 | 1.365 | 125.86 | 25.9 |
| 9.2 | 1.07 | 1.18 | 0.68 | 0.06 | -0.05 | 0.19 | 4.44 | 4.74 | 5.14 | -0.15 | -0.01 | 0.59 | 1.710 | 1.395 | 130.07 | 26.3 |
| 9.3 | 1.33 | 1.65 | 0.92 | 0.14 | 0.16 | -0.13 | 4.67 | 4.96 | 4.54 | -0.08 | -0.16 | 0.37 | 1.760 | 1.342 | 126.46 | 25.3 |
| 9.4 | 0.96 | 1.09 | 0.84 | 0.00 | 0.18 | -0.06 | 4.86 | 5.30 | 4.47 | 0.10 | -0.07 | 0.13 | 1.723 | 1.415 | 134.81 | 26.8 |
| 9.5 | 1.21 | 1.12 | 1.27 | 0.26 | 0.22 | 0.04 | 4.77 | 5.38 | 4.60 | 0.00 | 0.21 | 0.19 | 1.769 | 1.389 | 133.79 | 26.3 |
| 9.6 | 0.30 | 0.60 | 0.54 | 0.06 | 0.08 | 0.11 | 4.65 | 5.23 | 5.21 | 0.06 | 0.29 | 0.24 | 1.663 | 1.512 | 147.15 | 29.1 |
| 9.7 | 0.69 | 0.50 | 0.46 | 0.17 | -0.15 | -0.15 | 4.93 | 5.23 | 4.70 | 0.11 | 0.01 | 0.29 | 1.664 | 1.488 | 146.33 | 28.5 |
| 9.8 | 0.54 | 0.06 | 0.19 | -0.28 | -0.02 | -0.18 | 4.80 | 5.08 | 5.05 | 0.12 | -0.01 | 0.00 | 1.620 | 1.537 | 152.64 | 29.8 |
| 9.9 | 0.09 | -0.06 | 0.30 | 0.20 | -0.04 | -0.08 | 4.86 | 5.23 | 4.75 | 0.01 | -0.03 | 0.10 | 1.591 | 1.555 | 156.01 | 30.3 |
| 10.0 | 0.10 | -0.29 | 0.01 | -0.14 | 0.13 | 0.03 | 4.58 | 5.01 | 4.69 | 0.01 | -0.17 | 0.06 | 1.533 | 1.552 | 157.27 | 30.5 |
| 10.1 | -0.51 | -0.73 | -0.26 | -0.19 | -0.20 | -0.03 | 4.51 | 4.63 | 4.69 | 0.00 | 0.06 | -0.01 | 1.438 | 1.603 | 164.10 | 32.5 |
| 10.2 | -0.37 | -0.28 | -0.45 | 0.03 | -0.12 | -0.08 | 4.52 | 4.63 | 4.43 | -0.28 | -0.02 | 0.12 | 1.444 | 1.567 | 161.95 | 31.5 |
| 10.3 | -0.44 | -0.67 | -0.16 | 0.00 | -0.10 | -0.21 | 4.45 | 4.57 | 4.15 | -0.07 | -0.10 | 0.14 | 1.412 | 1.554 | 162.26 | 31.4 |
| 10.4 | -0.94 | -0.79 | -0.31 | 0.05 | 0.14 | -0.08 | 4.23 | 4.51 | 4.39 | -0.08 | -0.05 | 0.17 | 1.369 | 1.598 | 168.47 | 33.0 |
| 10.5 | -0.74 | -0.81 | -0.84 | 0.07 | -0.22 | -0.09 | 3.90 | 4.41 | 4.12 | -0.14 | 0.01 | -0.13 | 1.308 | 1.583 | 168.51 | 33.2 |
| 10.6 | -0.57 | -1.02 | -0.71 | 0.16 | -0.12 | -0.02 | 3.82 | 4.29 | 4.12 | 0.07 | -0.03 | 0.12 | 1.301 | 1.568 | 168.48 | 32.9 |
| 10.7 | -1.03 | -1.41 | -0.91 | -0.03 | -0.04 | -0.18 | 3.97 | 4.17 | 4.05 | 0.16 | -0.11 | 0.02 | 1.244 | 1.633 | 177.05 | 35.4 |
| 10.8 | -1.06 | -1.20 | -1.35 | -0.04 | 0.12 | -0.09 | 3.70 | 3.90 | 4.09 | -0.16 | -0.22 | 0.11 | 1.199 | 1.625 | 177.85 | 35.8 |
| 10.9 | -1.03 | -1.54 | -1.35 | 0.08 | 0.12 | -0.23 | 3.68 | 3.66 | 3.74 | 0.00 | -0.03 | 0.00 | 1.143 | 1.616 | 178.51 | 36.6 |
| 11.0 | -1.29 | -1.45 | -1.36 | 0.08 | 0.06 | -0.10 | 3.52 | 3.57 | 3.42 | 0.15 | -0.06 | 0.00 | 1.094 | 1.601 | 178.55 | 37.1 |
| 11.1 | -1.36 | -1.74 | -1.29 | -0.09 | -0.04 | -0.14 | 3.24 | 3.42 | 3.30 | 0.03 | 0.14 | 0.01 | 1.040 | 1.595 | 179.41 | 37.9 |
| 11.2 | -1.39 | -1.63 | -1.33 | -0.04 | 0.02 | -0.07 | 3.14 | 3.04 | 3.15 | 0.00 | -0.03 | 0.05 | 0.996 | 1.563 | 177.38 | 38.0 |
| 11.3 | -1.33 | -1.61 | -1.41 | -0.05 | 0.01 | -0.12 | 3.03 | 2.89 | 2.93 | -0.13 | 0.05 | -0.11 | 0.958 | 1.540 | 176.34 | 38.3 |
| 11.4 | -1.45 | -1.47 | -1.48 | 0.06 | 0.09 | 0.06 | 2.67 | 2.83 | 2.88 | -0.13 | 0.02 | 0.04 | 0.918 | 1.520 | 175.62 | 38.7 |
| 11.5 | -1.34 | -1.35 | -1.27 | 0.21 | -0.09 | -0.17 | 2.73 | 2.61 | 2.54 | -0.05 | -0.06 | 0.06 | 0.899 | 1.460 | 170.15 | 37.3 |
| 11.6 | -1.30 | -1.49 | -1.35 | 0.03 | 0.19 | -0.13 | 2.58 | 2.69 | 2.77 | 0.12 | 0.06 | -0.04 | 0.905 | 1.482 | 174.24 | 37.9 |
| 11.7 | -1.34 | -1.51 | -1.22 | 0.00 | 0.01 | -0.02 | 2.37 | 2.50 | 2.54 | 0.05 | 0.11 | -0.12 | 0.854 | 1.445 | 171.37 | 38.2 |
| 11.8 | -1.31 | -1.51 | -1.45 | 0.03 | -0.14 | 0.00 | 2.51 | 2.24 | 2.48 | 0.00 | 0.08 | -0.09 | 0.829 | 1.453 | 173.80 | 39.3 |
| 11.9 | -1.29 | -1.41 | -1.28 | 0.05 | -0.10 | 0.00 | 2.32 | 2.24 | 2.16 | 0.02 | -0.10 | 0.02 | 0.799 | 1.401 | 169.03 | 38.6 |
| 12.0 | -1.18 | -1.32 | -1.27 | -0.05 | 0.04 | 0.00 | 2.29 | 2.15 | 2.48 | 0.02 | -0.14 | 0.00 | 0.827 | 1.394 | 169.49 | 37.4 |
| 12.1 | -1.34 | -1.27 | -1.40 | 0.01 | 0.09 | -0.11 | 2.17 | 2.11 | 2.23 | -0.08 | -0.07 | 0.02 | 0.778 | 1.393 | 170.83 | 39.0 |
| 12.2 | -1.22 | -1.34 | -1.37 | -0.07 | 0.01 | -0.07 | 2.05 | 2.02 | 1.96 | 0.05 | 0.08 | 0.00 | 0.738 | 1.362 | 168.44 | 39.5 |
| 12.3 | -1.37 | -1.33 | -1.39 | -0.03 | 0.01 | -0.04 | 1.87 | 1.89 | 1.85 | -0.08 | -0.03 | -0.01 | 0.690 | 1.356 | 169.05 | 41.2 |
| 12.4 | -1.23 | -1.35 | -1.21 | 0.04 | 0.04 | -0.02 | 1.83 | 1.92 | 1.80 | -0.06 | 0.00 | -0.01 | 0.699 | 1.323 | 166.25 | 39.7 |
| 12.5 | -1.24 | -1.29 | -1.17 | 0.06 | 0.04 | -0.07 | 1.79 | 1.62 | 1.72 | -0.02 | 0.00 | 0.04 | 0.662 | 1.293 | 163.85 | 40.3 |
| 13.0 | -1.07 | -1.00 | -1.02 | 0.01 | -0.03 | -0.03 | 1.36 | 1.43 | 1.48 | 0.04 | -0.05 | -0.06 | 0.603 | 1.181 | 155.55 | 39.2 |
| 13.5 | -0.92 | -0.92 | -0.93 | -0.01 | -0.04 | 0.02 | 1.17 | 1.16 | 1.23 | 0.03 | -0.03 | -0.04 | 0.539 | 1.102 | 150.79 | 39.8 |
| 14.0 | -0.68 | -0.79 | -0.77 | 0.05 | -0.02 | 0.02 | 1.00 | 0.96 | 0.99 | 0.02 | -0.01 | 0.00 | 0.493 | 0.996 | 141.27 | 38.8 |
| 14.5 | -0.55 | -0.51 | -0.55 | -0.02 | -0.02 | 0.01 | 0.86 | 0.81 | 0.81 | 0.00 | -0.02 | -0.03 | 0.474 | 0.872 | 128.15 | 35.4 |
| 15.0 | -0.36 | -0.43 | -0.39 | 0.03 | 0.04 | -0.09 | 0.84 | 0.83 | 0.84 | -0.04 | -0.02 | 0.01 | 0.515 | 0.812 | 123.41 | 30.2 |
| 15.5 | -0.49 | -0.47 | -0.47 | 0.00 | -0.03 | 0.00 | 0.70 | 0.69 | 0.69 | 0.02 | 0.00 | 0.01 | 0.428 | 0.813 | 127.74 | 36.6 |
| 16.0 | -0.29 | -0.28 | -0.29 | 0.00 | 0.01 | -0.01 | 0.58 | 0.60 | 0.62 | 0.01 | -0.02 | 0.03 | 0.435 | 0.689 | 111.75 | 31.4 |
| 16.5 | -0.23 | -0.22 | -0.26 | -0.02 | 0.01 | -0.02 | 0.59 | 0.58 | 0.56 | -0.02 | 0.00 | 0.00 | 0.439 | 0.655 | 109.62 | 29.8 |
| 17.0 | -0.17 | -0.20 | -0.19 | 0.00 | 0.01 | -0.01 | 0.48 | 0.47 | 0.47 | 0.00 | 0.01 | 0.01 | 0.400 | 0.587 | 101.19 | 30.6 |
| 17.5 | -0.10 | -0.10 | -0.11 | 0.00 | 0.00 | 0.00 | 0.39 | 0.40 | 0.39 | 0.00 | -0.01 | -0.01 | 0.388 | 0.505 | 89.51 | 28.8 |
| 18.0 | -0.03 | -0.02 | -0.02 | -0.01 | 0.00 | 0.01 | 0.39 | 0.34 | 0.37 | -0.01 | 0.00 | -0.02 | 0.415 | 0.444 | 80.97 | 24.6 |
| 18.5 | 0.03 | 0.04 | 0.03 | 0.00 | 0.01 | 0.00 | 0.32 | 0.31 | 0.32 | 0.00 | 0.00 | -0.02 | 0.421 | 0.378 | 70.91 | 22.2 |
| 19.0 | 0.09 | 0.09 | 0.08 | 0.00 | 0.00 | 0.00 | 0.30 | 0.28 | 0.26 | 0.00 | 0.00 | 0.00 | 0.436 | 0.321 | 61.76 | 19.5 |
| 19.5 | 0.12 | 0.14 | 0.12 | 0.00 | 0.00 | 0.01 | 0.25 | 0.24 | 0.24 | 0.00 | 0.00 | 0.00 | 0.447 | 0.273 | 54.00 | 17.6 |
| 20.0 | 0.17 | 0.19 | 0.18 | 0.00 | 0.00 | 0.00 | 0.21 | 0.22 | 0.20 | 0.00 | 0.00 | 0.00 | 0.482 | 0.221 | 44.82 | 14.2 |
| 20.5 | 0.23 | 0.24 | 0.24 | -0.01 | -0.01 | 0.00 | 0.20 | 0.20 | 0.19 | 0.00 | 0.00 | 0.00 | 0.520 | 0.187 | 38.91 | 11.3 |
| 21.0 | 0.26 | 0.28 | 0.28 | 0.00 | 0.01 | 0.00 | 0.18 | 0.18 | 0.18 | -0.01 | 0.00 | 0.00 | 0.545 | 0.163 | 34.70 | 9.7 |
| 21.5 | 0.30 | 0.31 | 0.30 | 0.01 | 0.01 | 0.00 | 0.16 | 0.16 | 0.16 | 0.00 | 0.00 | 0.00 | 0.572 | 0.141 | 30.68 | 8.2 |
| 22.0 | 0.35 | 0.34 | 0.34 | 0.00 | 0.00 | 0.00 | 0.15 | 0.15 | 0.14 | 0.00 | 0.00 | 0.00 | 0.599 | 0.122 | 27.25 | 6.9 |
| 22.5 | 0.36 | 0.37 | 0.37 | 0.00 | 0.00 | 0.00 | 0.14 | 0.14 | 0.13 | 0.00 | 0.00 | 0.00 | 0.617 | 0.110 | 25.06 | 6.1 |

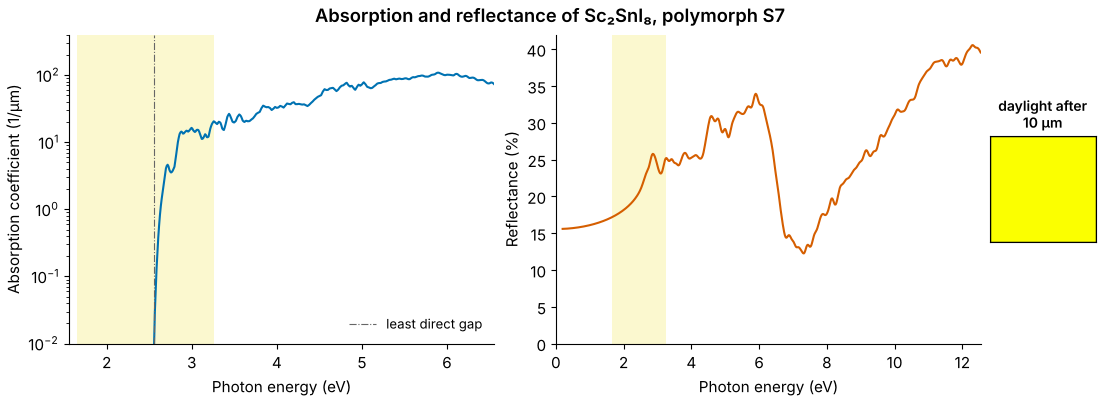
The absorption coefficient of the mean permittivity (left), and the reflectance face on as a mean over polarisations, smoothed by 0.05 eV (middle), moved up by 0.63 eV to HSE06's gap. Yellow marks the visible range. The square is the colour of daylight after 10 µm of the crystal, with no loss to reflection.

Daylight that has passed 10 µm of the crystal has the CIELAB coordinates L* 99, a* -27, b* 97, which is yellow. With no shift it has L* 21, a* 64, b* 37, which is dark red. Daylight and the eye are the CIE's standards, D65 and the observer of 1931.

These are the most prominent peaks of the mean ε₂ between bands below 13 eV, after smoothing by 0.1 eV. The shares are those of the transitions within 0.25 eV of each, by the shells on which they start and end.

| Energy (eV) | ε₂ | Largest shares |
| --- | --- | --- |
| 4.74 | 7.20 | I p → Sc d 50%, I p → Sn p 17% and I p → I p 14% |
| 5.34 | 7.18 | I p → Sc d 53%, I p → Sn p 18% and I p → I p 16% |
| 9.58 | 4.92 | I p → I d 37%, I p → I p 19% and I p → Sc d 11% |

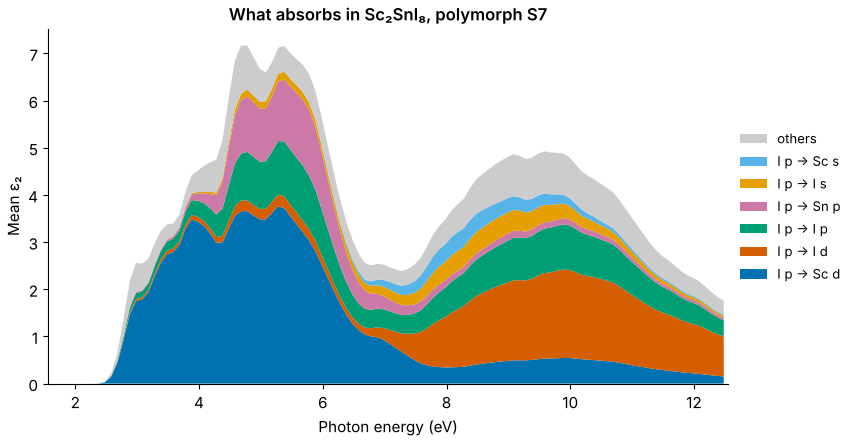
The mean ε₂, moved up by 0.63 eV to HSE06's gap, smoothed by 0.1 eV and split by the shells on which its transitions start and end. The shares are those at the coarser mesh's points, by the states' weights in the atoms' spheres.

#### Energy loss and films

A fast electron loses energy in proportion to −Im(1/ε), which peaks at a plasmon, where ε₁ passes through zero. A peak at which ε₁ stays far from zero comes from transitions between bands, and the main plasmon can lie above the range shown. Local fields, which are left out, move such peaks, and transitions above 30 eV count here only by their static part.

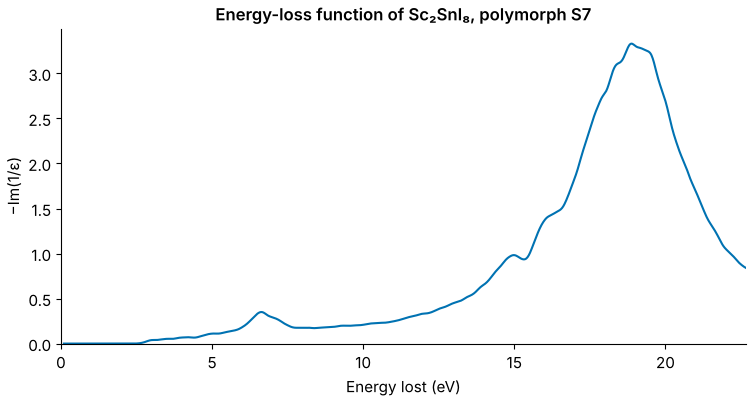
The loss function of the mean permittivity, as fast electrons would see it at small angles, moved up by 0.63 eV to HSE06's gap, smoothed by 0.1 eV.

| Peak (eV) | −Im(1/ε) | ε₁ there | ε₂ there |
| --- | --- | --- | --- |
| 18.88 | 3.33 | 0.07 | 0.28 |

A free-standing film of thickness d passes the share |(1 − r²) e^(iδ) / (1 − r² e^(2iδ))|² of the light, with r = (√ε − 1)/(√ε + 1) and δ = 2π √ε d/λ. The table gives it in %, for the mean permittivity.

| Wavelength (nm) | 50 nm | 200 nm | 1000 nm |
| --- | --- | --- | --- |
| 193 | 1.7 | 0.0 | 0.0 |
| 248 | 1.8 | 0.0 | 0.0 |
| 355 | 24.5 | 1.2 | 0.0 |
| 405 | 27.0 | 2.8 | 0.0 |
| 486 | 42.5 | 58.4 | 57.3 |
| 589 | 48.5 | 58.6 | 47.5 |
| 656 | 52.6 | 48.7 | 48.7 |
| 1064 | 72.4 | 89.6 | 53.1 |
| 1550 | 84.3 | 55.2 | 100.0 |
| 2500 | 93.2 | 57.3 | 84.6 |

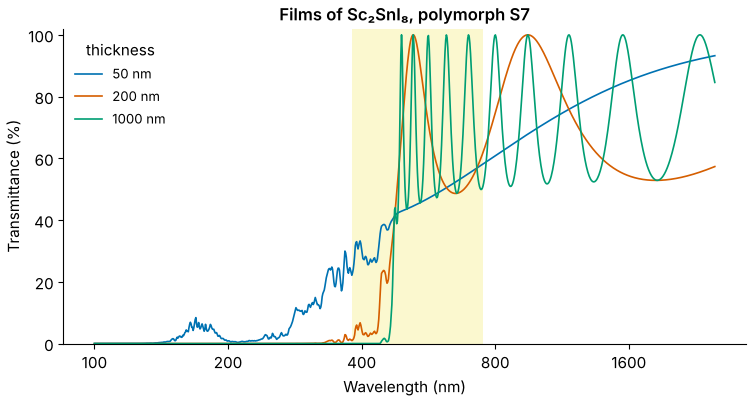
The transmittance of free-standing films of fine grains, with their interference fringes, moved up by 0.63 eV to HSE06's gap. Yellow marks the visible range.

#### Refractive index

Under the gap the principal indices are the roots of the tensor's eigenvalues, and the birefringence is the greatest less the least. The lattice's part, which lowers the index in the infrared, is left out.

| Wavelength (nm) | Least | Middle | Greatest | Mean | Birefringence |
| --- | --- | --- | --- | --- | --- |
| 589 | 2.379 | 2.561 | 2.598 | 2.513 | 0.219 |
| 656 | 2.344 | 2.504 | 2.530 | 2.459 | 0.187 |
| 1064 | 2.267 | 2.390 | 2.404 | 2.354 | 0.137 |
| 1550 | 2.246 | 2.361 | 2.372 | 2.326 | 0.126 |
| 2500 | 2.234 | 2.345 | 2.356 | 2.312 | 0.121 |
| 5000 | 2.229 | 2.338 | 2.348 | 2.305 | 0.119 |

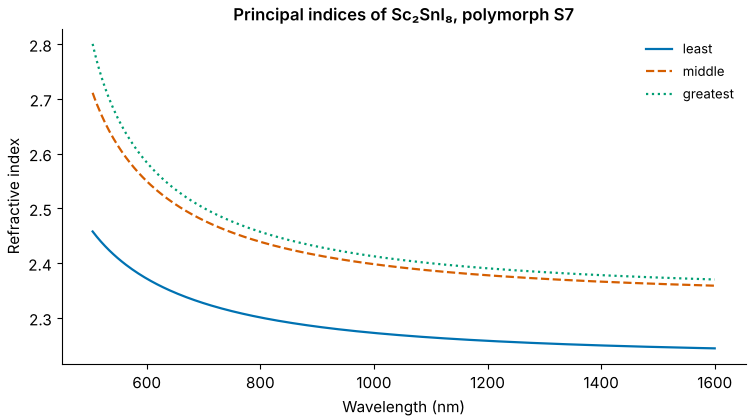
The three principal refractive indices where the crystal doesn't absorb by direct transitions, moved up by 0.63 eV to HSE06's gap. The lattice's part is left out.

Up to 1.92 eV the mean permittivity fits Sellmeier's form n² = 3.0116 + 2.2962 λ²/(λ² − 0.10555), with λ in µm, and misses by 4.7e-04 as a root mean square. From it come the group index, n − λ dn/dλ, and the dispersion of the group velocity, λ³/(2πc²) d²n/dλ². The lattice's part, which turns the dispersion negative in the infrared, is left out.

| Wavelength (nm) | Index | Group index | Dispersion (fs²/mm) |
| --- | --- | --- | --- |
| 656 | 2.460 | 2.862 | 1931 |
| 1064 | 2.355 | 2.465 | 701 |
| 1550 | 2.327 | 2.374 | 412 |
| 2500 | 2.312 | 2.330 | 235 |

#### Excitons

The gap is indirect, so this is the exciton between the two band edges, and not the one that light makes directly. The band structure's run gave the edges' curvatures along x, y and z, as inverse masses in units of the free electron's: -0.346, 0.388, 1.312 for holes and 0.152, 0.202, 0.197 for electrons. Their means are 0.451 and 0.184, so the reduced mass is μ = 1/(0.451 + 0.184) = 1.575. With the electronic permittivity ε = 5.31, the hydrogen model binds an exciton by 13.606 eV × μ/ε² = 761 meV, at a radius of 0.529 Å × ε/μ = 1.8 Å. That radius is under 8 Å, the least at which the model is trusted here, so the number only says that the exciton is tightly bound.

#### As a solar absorber

A film of thickness d with a mirror behind it absorbs the share 1 − exp(−2αd) of each energy in the standard spectrum AM1.5G (ASTM G173, 1000 W/m²), which gives its short-circuit current J. Its dark current is taken as the emission of a perfect absorber with its gap of 2.5313 eV, without spin–orbit coupling, at 300 K: J₀ = 2πq (kT)³ (x² + 2x + 2) exp(−x)/(h³c²) = 8.01e-37 mA/cm², with q the electron's charge and x the gap over kT. So a weak edge lowers the current, and isn't allowed to raise the open-circuit voltage, V = kT ln(J/J₀ + 1)/q. The efficiency is the greatest power on the diode's curve, J × V × the fill factor, over the sunlight's. All the sunlight above the gap would give 5.8 mA/cm² and 12.0%, which is Shockley and Queisser's limit. Defects, reflection and transport are left out.

| Thickness (nm) | J (mA/cm²) | Share of the light above the gap (%) | V (V) | Fill factor | Efficiency (%) |
| --- | --- | --- | --- | --- | --- |
| 50 | 2.85 | 49 | 2.176 | 0.936 | 5.8 |
| 100 | 3.69 | 63 | 2.182 | 0.936 | 7.5 |
| 200 | 4.28 | 74 | 2.186 | 0.936 | 8.8 |
| 500 | 4.77 | 82 | 2.189 | 0.936 | 9.8 |
| 1000 | 4.98 | 86 | 2.190 | 0.936 | 10.2 |
| 2000 | 5.14 | 88 | 2.191 | 0.936 | 10.5 |
| 5000 | 5.30 | 91 | 2.192 | 0.936 | 10.9 |

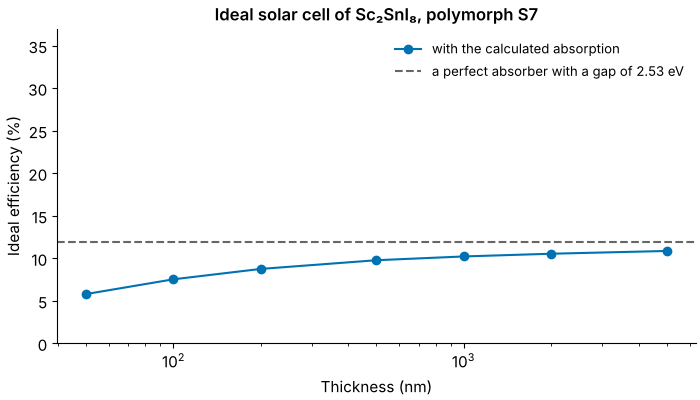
An ideal solar cell's efficiency against the film's thickness, with two passes of the light and a perfect absorber's dark current.

#### Error bars

Each value was found again from the coarser mesh's spectrum, and with the gap raised by its own error bar. Its error bar is the root of the sum of the two changes' squares. That covers the sampling of the Brillouin zone alone, and not along a₂ and a₃, where both meshes have the same count. The last column has each value with r²SCAN+rVV10's own gap, and so shows how much it hangs on the functional. Neither covers excitons, local fields or the lattice's motion.

|  | Finer mesh | Coarser mesh | Gap raised by its error bar | ± | With no shift |
| --- | --- | --- | --- | --- | --- |
| Mean electronic permittivity after the shift | 5.307 | 5.284 | 5.303 | 0.023 | 5.864 |
| Least principal permittivity | 4.962 | 4.953 | 4.958 | 0.010 | 5.427 |
| Greatest principal permittivity | 5.503 | 5.490 | 5.498 | 0.014 | 6.116 |
| Mean index at 589 nm | 2.5129 | 2.5033 | 2.5107 | 0.0098 | – |
| Birefringence at 589 nm without local fields | 0.2194 | 0.2166 | 0.2182 | 0.0030 | – |
| Energy at which absorption first reaches 1 per µm (eV) | 2.632 | 2.639 | 2.638 | 0.010 | 2.013 |
| Absorption 0.5 eV above the least direct gap (1/µm) | 15.15 | 11.89 | 15.24 | 3.26 | 11.93 |
| Absorption 1 eV above the least direct gap (1/µm) | 25.69 | 22.45 | 26.20 | 3.28 | 21.30 |
| Ideal solar efficiency of a 500 nm film (%) | 9.78 | 9.64 | 9.66 | 0.18 | 21.21 |
| Ideal solar efficiency of a 2 µm film (%) | 10.54 | 10.49 | 10.41 | 0.14 | 22.53 |
| Solar limit of a perfect absorber with the same gap (%) | 11.96 | 11.96 | 11.84 | 0.11 | 24.99 |
| Reflectance at 589 nm (%) | 18.53 | 18.40 | 18.50 | 0.14 | 23.78 |

The error bar of HSE06's gaps is the 0.0060 eV between its two meshes, and covers the mesh alone.

#### Limits

The shift rests on HSE06. Another hybrid can give another gap, which the error bars don't cover.

The exciton's radius is too small for the hydrogen model, so its binding is only a rough size.

Local fields differ between the axes, so they can change the birefringence by far more than its error bar here. A self-consistent response to a field includes them, and this spectrum doesn't.



Further known sources of error: the limited number of empty bands.

## Carrier masses of Sc2SnI8 (S7)

The bands are VASP's, in r²SCAN, with a Hubbard U where the polymorph has one.

The values are those of state S7, which stands for the polymorph.

### The bands

The cell, in Å, is the one relaxed in r²SCAN+rVV10, with 44 atoms. Tensors below are in its Cartesian frame, directions in square brackets are the nearest short multiples of its vectors, within 8°, and k-points are fractions of its reciprocal vectors.

```
    7.3891     0.0043     0.0034
   -1.1106    15.1771     0.0130
    0.0007    -7.3137    15.4929
```

The density was found in r²SCAN without spin–orbit coupling, in VASP, with plane waves to 500 eV on a 4×2×2 mesh. rVV10, which serves the forces, is left out.

VASP printed these iterations, with the energy, its change and the residuals:

```
       N       E                     dE             d eps       ncg     rms          rms(c)
DAV:   1    -0.104835382499E+04   -0.10484E+04   -0.11791E+01  8600   0.148E+01    0.743E+00
DAV:   2    -0.104781247549E+04    0.54135E+00   -0.20987E+00 10250   0.920E+00    0.420E+00
DAV:   3    -0.104788371490E+04   -0.71239E-01   -0.65420E-01 10800   0.348E+00    0.200E+00
DAV:   4    -0.104788286612E+04    0.84878E-03   -0.12530E-01 10740   0.282E+00    0.890E-01
DAV:   5    -0.104788207097E+04    0.79515E-03   -0.28501E-02 10180   0.101E+00    0.158E-01
DAV:   6    -0.104788183761E+04    0.23336E-03   -0.34532E-03  9690   0.442E-01    0.160E-01
DAV:   7    -0.104788183283E+04    0.47824E-05   -0.60588E-04  5710   0.199E-01    0.114E-01
DAV:   8    -0.104788146375E+04    0.36908E-03   -0.52538E-04  5010   0.168E-01    0.173E-02
DAV:   9    -0.104788144366E+04    0.20092E-04   -0.12772E-04  4460   0.149E-01    0.874E-03
DAV:  10    -0.104788142125E+04    0.22406E-04   -0.73376E-05  4315   0.114E-01    0.384E-03
DAV:  11    -0.104788140284E+04    0.18407E-04   -0.54681E-05  4310   0.102E-01    0.257E-03
DAV:  12    -0.104788140102E+04    0.18236E-05   -0.45122E-05  4310   0.885E-02
   1 F= -.10478814E+04 E0= -.10478814E+04  d E =-.639954E-33
```

Transport needs the bands' slopes within a few kT of each edge, which a uniform mesh smooths over where a valley is narrow. So the levels were found on a 6×4×4 mesh, and its spacing was then halved, up to three times, wherever a band bends sharply near an edge. That gave 66 distinct k-points, 52 of them on the uniform mesh. 22 valence and 26 conduction bands come within 1.2 eV of the edges, and BoltzTraP2 fitted each by a Fourier series that reaches 114 Å in real space. The density, the levels and the fit took 8296 s on 60 CPUs (Intel Xeon).

These are the levels in eV that VASP returned at those k-points, beginning with the nearest to either edge. V1 is the highest valence level and C1 the lowest conduction level.

| k | V3 | V2 | V1 | C1 | C2 | C3 |
| --- | --- | --- | --- | --- | --- | --- |
| (0.5, 0.5, 0) | 2.2202 | 2.2216 | 2.2289 | 4.4421 | 4.4490 | 4.5123 |
| (0.5, 0.25, 0) | 2.1842 | 2.2290 | 2.2585 | 4.4423 | 4.4659 | 4.4899 |
| (0.083, 0, 0.5) | 2.2577 | 2.5271 | 2.5698 | 4.4975 | 4.5242 | 4.5510 |
| (0.083, −0.125, 0.5) | 2.2597 | 2.5241 | 2.5673 | 4.4982 | 4.5272 | 4.5474 |
| (0, 0, 0.5) | 2.2496 | 2.5437 | 2.5656 | 4.4967 | 4.5232 | 4.5470 |
| (0.5, 0.5, 0.25) | 2.2125 | 2.2223 | 2.2257 | 4.4472 | 4.4562 | 4.4957 |
| (0, 0.125, 0.5) | 2.2509 | 2.5436 | 2.5645 | 4.4966 | 4.5243 | 4.5476 |
| (0.083, 0, 0.375) | 2.2569 | 2.5070 | 2.5635 | 4.4899 | 4.5378 | 4.5546 |
| (0.5, 0.25, 0.25) | 2.2040 | 2.2334 | 2.2562 | 4.4489 | 4.4633 | 4.4954 |
| (0, 0.25, 0.5) | 2.2552 | 2.5429 | 2.5627 | 4.4962 | 4.5246 | 4.5479 |
| (0.5, 0.25, −0.25) | 2.1853 | 2.2241 | 2.2570 | 4.4498 | 4.4706 | 4.4806 |
| (0, 0.5, 0.5) | 2.2620 | 2.5407 | 2.5620 | 4.4969 | 4.5237 | 4.5481 |
| (0.5, 0, 0) | 2.1699 | 2.2298 | 2.2777 | 4.4508 | 4.4618 | 4.5035 |
| (0.5, 0, 0.25) | 2.1871 | 2.2350 | 2.2750 | 4.4551 | 4.4702 | 4.4880 |
| (0.167, 0, 0.5) | 2.2707 | 2.4892 | 2.5560 | 4.4982 | 4.5223 | 4.5597 |
| (0.5, 0.5, 0.5) | 2.2082 | 2.2207 | 2.2258 | 4.4588 | 4.4637 | 4.4852 |
| (0, 0.125, 0.375) | 2.2449 | 2.5332 | 2.5534 | 4.4965 | 4.5304 | 4.5497 |
| (0.5, 0, 0.5) | 2.2135 | 2.2325 | 2.2709 | 4.4594 | 4.4738 | 4.4907 |
| (0, 0, 0.375) | 2.2452 | 2.5269 | 2.5528 | 4.4940 | 4.5309 | 4.5502 |
| (0.167, 0.25, 0.5) | 2.2728 | 2.4876 | 2.5518 | 4.4979 | 4.5196 | 4.5653 |
| (0.5, 0.25, 0.5) | 2.2009 | 2.2293 | 2.2531 | 4.4615 | 4.4655 | 4.4883 |
| (0.083, −0.125, −0.375) | 2.2512 | 2.5255 | 2.5490 | 4.5057 | 4.5231 | 4.5527 |
| (0.333, 0.25, 0) | 2.2456 | 2.2979 | 2.4135 | 4.4643 | 4.4808 | 4.5242 |
| (0.167, −0.25, 0.5) | 2.2729 | 2.4786 | 2.5478 | 4.5025 | 4.5271 | 4.5501 |
| (0.333, 0.25, 0.25) | 2.2518 | 2.3226 | 2.4092 | 4.4647 | 4.4946 | 4.5187 |
| (0.167, 0.5, 0.5) | 2.2746 | 2.4768 | 2.5439 | 4.5023 | 4.5238 | 4.5534 |
| (0.333, 0, 0.25) | 2.2524 | 2.3103 | 2.4244 | 4.4690 | 4.5017 | 4.5064 |
| (0.167, 0.25, 0.25) | 2.2577 | 2.4587 | 2.5427 | 4.4838 | 4.5473 | 4.5678 |
| (0.333, 0.5, −0.25) | 2.2395 | 2.3125 | 2.3983 | 4.4707 | 4.4884 | 4.5137 |
| (0.333, −0.25, −0.25) | 2.2368 | 2.3542 | 2.3821 | 4.4718 | 4.5092 | 4.5164 |
| (0.333, 0.5, 0) | 2.2320 | 2.3311 | 2.3812 | 4.4721 | 4.4779 | 4.5341 |
| (0.333, 0.5, 0.25) | 2.2311 | 2.3400 | 2.3709 | 4.4722 | 4.4937 | 4.5190 |
| (0.167, 0, 0.25) | 2.2670 | 2.4469 | 2.5372 | 4.4870 | 4.5435 | 4.5574 |
| (0.333, 0, 0) | 2.2437 | 2.3006 | 2.4139 | 4.4753 | 4.4943 | 4.5117 |
| (0.333, 0.25, −0.25) | 2.2473 | 2.3008 | 2.4097 | 4.4792 | 4.4907 | 4.5037 |
| (0.333, −0.25, 0) | 2.2300 | 2.3372 | 2.3780 | 4.4793 | 4.5011 | 4.5086 |
| (0.333, 0, 0.5) | 2.2549 | 2.3425 | 2.4146 | 4.4801 | 4.4982 | 4.5194 |
| (0.333, −0.25, 0.25) | 2.2387 | 2.3181 | 2.3973 | 4.4803 | 4.4923 | 4.5159 |
| (0.333, −0.25, 0.5) | 2.2461 | 2.3296 | 2.4058 | 4.4808 | 4.4950 | 4.5140 |
| (0.167, 0.5, −0.25) | 2.2618 | 2.4518 | 2.5315 | 4.4989 | 4.5295 | 4.5590 |
| (0.333, 0.5, 0.5) | 2.2408 | 2.3163 | 2.3934 | 4.4815 | 4.4940 | 4.5092 |
| (0.333, 0.25, 0.5) | 2.2489 | 2.3284 | 2.4036 | 4.4817 | 4.4973 | 4.5152 |
| (0.333, 0, −0.25) | 2.2476 | 2.3358 | 2.4012 | 4.4822 | 4.5032 | 4.5138 |
| (0.167, 0.25, −0.25) | 2.2719 | 2.4494 | 2.5296 | 4.4920 | 4.5263 | 4.5628 |
| (0, 0.25, 0.25) | 2.2343 | 2.5027 | 2.5265 | 4.5018 | 4.5424 | 4.5609 |
| (0, 0.5, 0.25) | 2.2423 | 2.5056 | 2.5220 | 4.5031 | 4.5361 | 4.5641 |
| (0, 0, 0.25) | 2.2361 | 2.4876 | 2.5135 | 4.4940 | 4.5427 | 4.5600 |
| (0.167, 0.25, 0) | 2.2563 | 2.4206 | 2.5178 | 4.4972 | 4.5248 | 4.5715 |
| (0, 0.25, −0.25) | 2.2464 | 2.4898 | 2.5100 | 4.4953 | 4.5370 | 4.5624 |
| (0.167, 0.5, 0.25) | 2.2508 | 2.4760 | 2.5107 | 4.4984 | 4.5385 | 4.5691 |
| (0, 0, 0.125) | 2.2330 | 2.4464 | 2.4599 | 4.4999 | 4.5530 | 4.5618 |
| (0.167, −0.25, −0.25) | 2.2509 | 2.4788 | 2.5123 | 4.5131 | 4.5232 | 4.5636 |
| (0, 0.125, −0.125) | 2.2379 | 2.4509 | 2.4555 | 4.5007 | 4.5477 | 4.5657 |
| (0.167, 0, −0.25) | 2.2652 | 2.4746 | 2.5114 | 4.5025 | 4.5257 | 4.5658 |
| (0.167, −0.25, 0.25) | 2.2650 | 2.4583 | 2.5104 | 4.5056 | 4.5259 | 4.5563 |
| (0.083, 0, −0.125) | 2.2446 | 2.4577 | 2.4709 | 4.5035 | 4.5437 | 4.5680 |
| (0.083, −0.125, 0.125) | 2.2462 | 2.4510 | 2.4738 | 4.5044 | 4.5509 | 4.5581 |
| (0, 0, 0) | 2.2364 | 2.4248 | 2.4339 | 4.5051 | 4.5507 | 4.5716 |
| (0.083, 0, 0) | 2.2456 | 2.4375 | 2.4557 | 4.5056 | 4.5446 | 4.5753 |
| (0.167, 0, 0) | 2.2603 | 2.4277 | 2.4919 | 4.5069 | 4.5279 | 4.5639 |
| (0, 0.125, 0) | 2.2342 | 2.4306 | 2.4438 | 4.5076 | 4.5482 | 4.5728 |
| (0.167, 0.5, 0) | 2.2380 | 2.4425 | 2.5041 | 4.5094 | 4.5360 | 4.5586 |
| (0.083, −0.125, 0) | 2.2409 | 2.4463 | 2.4535 | 4.5147 | 4.5481 | 4.5715 |
| (0, 0.25, 0) | 2.2300 | 2.4375 | 2.4673 | 4.5162 | 4.5457 | 4.5765 |
| (0, 0.5, 0) | 2.2230 | 2.4479 | 2.4904 | 4.5298 | 4.5419 | 4.5673 |
| (0.167, −0.25, 0) | 2.2454 | 2.4611 | 2.4670 | 4.5330 | 4.5342 | 4.5544 |

BoltzTraP2 returned 2.5713 eV for the valence band's top and 4.4410 eV for the conduction band's bottom. Their difference is a gap of 1.870 eV, against 1.897 eV in the run that relaxed the cell, which had rVV10 and other settings. A semilocal gap is too narrow, and a hybrid functional widens it by mixing in exact exchange. In separate runs in our DFT code, the dielectric-dependent hybrid of r²SCAN made this state's gap 1.140 eV wider than r²SCAN did, so for transport the two sides were moved that much further apart. That matters only for carriers that heat excites across it, and leaves the masses as they are.

A series can swing between its points, so 40 further k-points beside the edges were calculated and kept out of the fit:

| k | V1 calculated | V1 fitted | C1 calculated | C1 fitted |
| --- | --- | --- | --- | --- |
| (0.005, −0.018, 0.489) | 2.5655 | 2.5656 | 4.4970 | 4.4966 |
| (−0.026, −0.013, −0.472) | 2.5669 | 2.5665 | 4.4963 | 4.4960 |
| (−0.016, 0.048, 0.429) | 2.5603 | 2.5608 | 4.4971 | 4.4972 |
| (−0.068, 0.088, −0.443) | 2.5671 | 2.5672 | 4.4944 | 4.4942 |
| (0.005, 0.232, 0.489) | 2.5629 | 2.5631 | 4.4964 | 4.4963 |
| (−0.026, 0.237, −0.472) | 2.5630 | 2.5619 | 4.4955 | 4.4961 |
| (−0.016, 0.298, 0.429) | 2.5571 | 2.5592 | 4.4985 | 4.4979 |
| (−0.068, 0.338, −0.443) | 2.5600 | 2.5573 | 4.4980 | 4.4979 |
| (0.005, 0.482, 0.489) | 2.5618 | 2.5619 | 4.4966 | 4.4968 |
| (−0.026, 0.487, −0.472) | 2.5614 | 2.5608 | 4.4974 | 4.4970 |
| (−0.016, −0.452, 0.429) | 2.5592 | 2.5581 | 4.4959 | 4.4964 |
| (−0.068, −0.412, −0.443) | 2.5610 | 2.5584 | 4.4973 | 4.4966 |
| (0.171, −0.018, 0.489) | 2.5546 | 2.5547 | 4.4978 | 4.4977 |
| (0.14, −0.013, −0.472) | 2.5611 | 2.5607 | 4.5011 | 4.5003 |
| (0.15, 0.048, 0.429) | 2.5642 | 2.5643 | 4.4909 | 4.4929 |
| (0.099, 0.088, −0.443) | 2.5637 | 2.5617 | 4.4987 | 4.4976 |
| (0.171, 0.232, 0.489) | 2.5508 | 2.5512 | 4.4971 | 4.4972 |
| (0.14, 0.237, −0.472) | 2.5596 | 2.5579 | 4.4980 | 4.4977 |
| (0.15, 0.298, 0.429) | 2.5553 | 2.5540 | 4.4940 | 4.4956 |
| (0.099, 0.338, −0.443) | 2.5633 | 2.5589 | 4.4966 | 4.4961 |
| (−0.495, 0.232, −0.011) | 2.2614 | 2.2607 | 4.4436 | 4.4430 |
| (0.474, 0.237, 0.028) | 2.2672 | 2.2680 | 4.4415 | 4.4429 |
| (0.484, 0.298, −0.071) | 2.2539 | 2.2544 | 4.4421 | 4.4418 |
| (0.432, 0.338, 0.057) | 2.2896 | 2.2822 | 4.4457 | 4.4460 |
| (−0.495, 0.232, 0.239) | 2.2586 | 2.2587 | 4.4487 | 4.4486 |
| (0.474, 0.237, 0.278) | 2.2654 | 2.2640 | 4.4508 | 4.4509 |
| (0.484, 0.298, 0.179) | 2.2535 | 2.2529 | 4.4460 | 4.4454 |
| (0.432, 0.338, 0.307) | 2.2808 | 2.2732 | 4.4552 | 4.4557 |
| (−0.495, 0.232, −0.261) | 2.2598 | 2.2595 | 4.4516 | 4.4511 |
| (0.474, 0.237, −0.222) | 2.2644 | 2.2653 | 4.4499 | 4.4501 |
| (0.484, 0.298, −0.321) | 2.2515 | 2.2512 | 4.4535 | 4.4538 |
| (0.432, 0.338, −0.193) | 2.2903 | 2.2830 | 4.4496 | 4.4508 |
| (−0.495, 0.482, −0.011) | 2.2290 | 2.2292 | 4.4422 | 4.4421 |
| (0.474, 0.487, 0.028) | 2.2380 | 2.2343 | 4.4436 | 4.4430 |
| (0.484, −0.452, −0.071) | 2.2338 | 2.2321 | 4.4431 | 4.4427 |
| (0.432, −0.412, 0.057) | 2.2675 | 2.2606 | 4.4480 | 4.4484 |
| (−0.495, 0.482, 0.239) | 2.2269 | 2.2265 | 4.4476 | 4.4468 |
| (0.474, 0.487, 0.278) | 2.2351 | 2.2292 | 4.4481 | 4.4499 |
| (0.484, −0.452, 0.179) | 2.2348 | 2.2291 | 4.4443 | 4.4444 |
| (0.432, −0.412, 0.307) | 2.2746 | 2.2618 | 4.4530 | 4.4567 |

Over all the bands, weighted by how near each level is to its edge, the root mean square miss is 1.7 meV. The series overshoots the calculated edges by 1 meV at most.

### Valleys and band edges

A valley is a minimum of a band's distance from the gap. Minima with a barrier of under 15 meV between them count as one valley, which is placed at a point of symmetry if it holds one, and its depth is that of its lowest point. These lie within 0.3 eV of their edge. Copies are those that symmetry makes, less any that are joined in that way, and more copies or bands hold more carriers at the same energy.

| Carriers | k | Depth (eV) | Copies | Bands |
| --- | --- | --- | --- | --- |
| holes | (0, 0, 0.5) | 0.000 | 1 | 1 |
| holes | (0, 0, 0.5) | 0.027 | 1 | 1 |
| holes | (0.208, 0.194, −0.375) | 0.294 | 2 | 1 |
| electrons | (0.5, 0.5, 0) | 0.000 | 1 | 2 |
| electrons | (0.5, 0.5, 0.5) | 0.039 | 1 | 2 |
| electrons | (0.5, 0.5, 0) | 0.160 | 1 | 1 |
| electrons | (0.5, 0.5, 0) | 0.179 | 1 | 1 |
| electrons | (0.5, 0, 0) | 0.206 | 1 | 1 |
| electrons | (0.5, 0, 0) | 0.221 | 1 | 1 |
| electrons | (0, 0.5, 0) | 0.298 | 1 | 1 |

The highest valence band is 0.34 eV wide among the calculated points, and the lowest conduction band 0.09 eV.

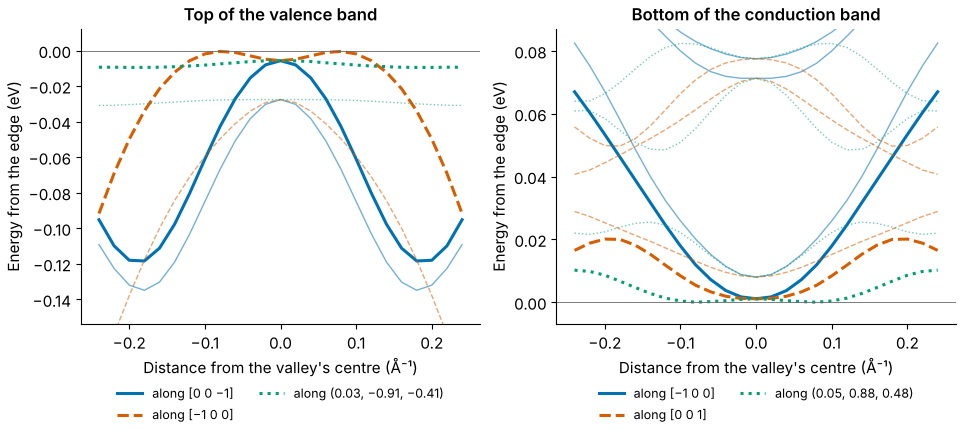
The interpolated bands of Sc2SnI8 (S7) near each edge, in r²SCAN, along the three principal axes of that side's conductivity. Thick lines are the band at the edge, and thin ones any of the next three that come into view. The two panels have their own scales.

The band at the holes' edge, in eV from that edge, through k = (0, 0, 0.5):

| Distance (Å⁻¹) | Along [0 0 −1] | Along [−1 0 0] | Along (0.03, −0.91, −0.41) |
| --- | --- | --- | --- |
| −0.24 | −0.0952 | −0.0917 | −0.0094 |
| −0.22 | −0.1099 | −0.0691 | −0.0094 |
| −0.20 | −0.1180 | −0.0499 | −0.0095 |
| −0.18 | −0.1184 | −0.0340 | −0.0095 |
| −0.16 | −0.1112 | −0.0215 | −0.0094 |
| −0.14 | −0.0977 | −0.0122 | −0.0091 |
| −0.12 | −0.0802 | −0.0057 | −0.0087 |
| −0.10 | −0.0611 | −0.0019 | −0.0082 |
| −0.08 | −0.0428 | −0.0005 | −0.0075 |
| −0.06 | −0.0272 | −0.0011 | −0.0069 |
| −0.04 | −0.0154 | −0.0030 | −0.0062 |
| −0.02 | −0.0081 | −0.0049 | −0.0058 |
| 0.00 | −0.0057 | −0.0057 | −0.0057 |
| 0.02 | −0.0081 | −0.0049 | −0.0058 |
| 0.04 | −0.0154 | −0.0030 | −0.0062 |
| 0.06 | −0.0272 | −0.0011 | −0.0069 |
| 0.08 | −0.0428 | −0.0005 | −0.0075 |
| 0.10 | −0.0611 | −0.0019 | −0.0082 |
| 0.12 | −0.0802 | −0.0057 | −0.0087 |
| 0.14 | −0.0977 | −0.0122 | −0.0091 |
| 0.16 | −0.1112 | −0.0215 | −0.0094 |
| 0.18 | −0.1184 | −0.0340 | −0.0095 |
| 0.20 | −0.1180 | −0.0499 | −0.0095 |
| 0.22 | −0.1099 | −0.0691 | −0.0094 |
| 0.24 | −0.0952 | −0.0917 | −0.0094 |

Its rise is its mean move away from the gap at ±0.04 Å⁻¹, and a parabola has m/mₑ = 3.81 eV Å² × k² over that rise. These masses are the fitted series' at this one point, and the next section's average over all the warm carriers. A rise that is smaller than the fit's miss of 1.7 meV gives only a rough one.

| Along | Rise (meV) | Mass (mₑ) |
| --- | --- | --- |
| [0 0 −1] | 9.70 | 0.63 |
| [−1 0 0] | −2.70 | bends towards the gap |
| (0.03, −0.91, −0.41) | 0.50 | 12 |

The band at the electrons' edge, in eV from that edge, through k = (0.5, 0.5, 0):

| Distance (Å⁻¹) | Along [−1 0 0] | Along [0 0 1] | Along (0.05, 0.88, 0.48) |
| --- | --- | --- | --- |
| −0.24 | 0.0670 | 0.0165 | 0.0102 |
| −0.22 | 0.0604 | 0.0188 | 0.0098 |
| −0.20 | 0.0534 | 0.0201 | 0.0086 |
| −0.18 | 0.0462 | 0.0200 | 0.0067 |
| −0.16 | 0.0390 | 0.0182 | 0.0047 |
| −0.14 | 0.0318 | 0.0153 | 0.0028 |
| −0.12 | 0.0246 | 0.0118 | 0.0013 |
| −0.10 | 0.0179 | 0.0084 | 0.0004 |
| −0.08 | 0.0119 | 0.0054 | 0.0000 |
| −0.06 | 0.0072 | 0.0033 | 0.0002 |
| −0.04 | 0.0037 | 0.0019 | 0.0005 |
| −0.02 | 0.0017 | 0.0012 | 0.0009 |
| 0.00 | 0.0011 | 0.0011 | 0.0011 |
| 0.02 | 0.0017 | 0.0012 | 0.0009 |
| 0.04 | 0.0037 | 0.0019 | 0.0005 |
| 0.06 | 0.0072 | 0.0033 | 0.0002 |
| 0.08 | 0.0119 | 0.0054 | 0.0000 |
| 0.10 | 0.0179 | 0.0084 | 0.0004 |
| 0.12 | 0.0246 | 0.0118 | 0.0013 |
| 0.14 | 0.0318 | 0.0153 | 0.0028 |
| 0.16 | 0.0390 | 0.0182 | 0.0047 |
| 0.18 | 0.0462 | 0.0200 | 0.0067 |
| 0.20 | 0.0534 | 0.0201 | 0.0086 |
| 0.22 | 0.0604 | 0.0188 | 0.0098 |
| 0.24 | 0.0670 | 0.0165 | 0.0102 |

Its rises and masses are found in the same way. A rise that is smaller than the fit's miss gives only a rough mass.

| Along | Rise (meV) | Mass (mₑ) |
| --- | --- | --- |
| [−1 0 0] | 2.60 | 2.3 |
| [0 0 1] | 0.80 | 7.6 |
| (0.05, 0.88, 0.48) | −0.60 | bends towards the gap |

### Effective masses

The mass that counts for conduction averages over every valley and band that the carriers occupy. With one time τ between collisions, σ = ne²τ/m, so the calculated σ/τ and n give the tensor 1/m without any knowledge of τ.

For holes at 300 K, BoltzTraP2 returned these densities and conductivities, with σ/τ in 10¹⁶ S/(m s):

| Fermi level into the band (eV) | Holes per cm³ | xx | xy | xz | yy | yz | zz |
| --- | --- | --- | --- | --- | --- | --- | --- |
| −0.240 | 1.44×10¹⁶ | 0.0221 | 0.0001 | 0.0012 | 0.0076 | −0.0116 | 0.0282 |
| −0.220 | 3.11×10¹⁶ | 0.0478 | 0.0003 | 0.0026 | 0.0164 | −0.0252 | 0.0611 |
| −0.200 | 6.75×10¹⁶ | 0.1037 | 0.0006 | 0.0057 | 0.0356 | −0.0547 | 0.1325 |
| −0.180 | 1.46×10¹⁷ | 0.2247 | 0.0014 | 0.0124 | 0.0771 | −0.1186 | 0.2872 |
| −0.160 | 3.17×10¹⁷ | 0.4868 | 0.0030 | 0.0268 | 0.1670 | −0.2568 | 0.6221 |
| −0.140 | 6.86×10¹⁷ | 1.0545 | 0.0064 | 0.0579 | 0.3616 | −0.5560 | 1.3468 |
| −0.120 | 1.48×10¹⁸ | 2.2820 | 0.0141 | 0.1250 | 0.7818 | −1.2018 | 2.9114 |
| −0.100 | 3.20×10¹⁸ | 4.9296 | 0.0315 | 0.2685 | 1.6851 | −2.5890 | 6.2733 |
| −0.080 | 6.88×10¹⁸ | 10.6070 | 0.0719 | 0.5707 | 3.6086 | −5.5383 | 13.4260 |
| −0.060 | 1.46×10¹⁹ | 22.6361 | 0.1715 | 1.1873 | 7.6243 | −11.6744 | 28.3296 |
| −0.040 | 3.05×10¹⁹ | 47.5130 | 0.4339 | 2.3660 | 15.6796 | −23.8916 | 58.1004 |
| −0.020 | 6.13×10¹⁹ | 96.6760 | 1.1458 | 4.3568 | 30.6713 | −46.2635 | 113.0100 |

Between those rows, the 1.0×10¹⁷ holes per cm³ of a net doping of 10¹⁷ have this σ/τ, in the same unit:

```
    0.1537     0.0009     0.0085
    0.0009     0.0527    -0.0811
    0.0085    -0.0811     0.1964
```

Dividing by ne²/mₑ = 0.2818, also in that unit, gives 1/m in 1/mₑ:

```
    0.545     0.003     0.030
    0.003     0.187    -0.288
    0.030    -0.288     0.697
```

Its principal masses are 1.2 along [0 0 1], 1.8 along [1 0 0] and 17 along (−0.03, 0.91, 0.41). The conductivity mass of grains side by side is their harmonic mean, 2.10 mₑ. The Fermi level lies 0.190 eV from the edge, inside the gap, where one parabolic band of free electrons would hold 1.62×10¹⁶ per cm³. The density-of-states mass is therefore (1.00×10¹⁷/1.62×10¹⁶)^(2/3) = 3.36 mₑ.

With four different tenths of the k-points left out of the fit, though never the two at the edges, the conductivity mass is 2.104, 2.110, 2.099 and 2.123. Its largest change, 0.025 mₑ, is taken as the error from the sampling.

For electrons at 300 K, BoltzTraP2 returned these densities and conductivities, with σ/τ in 10¹⁶ S/(m s):

| Fermi level into the band (eV) | Electrons per cm³ | xx | xy | xz | yy | yz | zz |
| --- | --- | --- | --- | --- | --- | --- | --- |
| −0.280 | 1.04×10¹⁶ | 0.0059 | −0.0003 | 0.0000 | 0.0010 | −0.0003 | 0.0013 |
| −0.260 | 2.25×10¹⁶ | 0.0128 | −0.0006 | −0.0001 | 0.0021 | −0.0006 | 0.0028 |
| −0.240 | 4.88×10¹⁶ | 0.0277 | −0.0014 | −0.0001 | 0.0046 | −0.0012 | 0.0061 |
| −0.220 | 1.06×10¹⁷ | 0.0600 | −0.0030 | −0.0003 | 0.0099 | −0.0027 | 0.0132 |
| −0.200 | 2.29×10¹⁷ | 0.1299 | −0.0064 | −0.0006 | 0.0216 | −0.0058 | 0.0286 |
| −0.180 | 4.97×10¹⁷ | 0.2816 | −0.0139 | −0.0012 | 0.0467 | −0.0125 | 0.0619 |
| −0.160 | 1.08×10¹⁸ | 0.6100 | −0.0302 | −0.0027 | 0.1012 | −0.0271 | 0.1341 |
| −0.140 | 2.33×10¹⁸ | 1.3207 | −0.0653 | −0.0059 | 0.2191 | −0.0588 | 0.2903 |
| −0.120 | 5.04×10¹⁸ | 2.8554 | −0.1411 | −0.0127 | 0.4735 | −0.1269 | 0.6276 |
| −0.100 | 1.09×10¹⁹ | 6.1548 | −0.3036 | −0.0277 | 1.0202 | −0.2733 | 1.3522 |
| −0.080 | 2.34×10¹⁹ | 13.1824 | −0.6484 | −0.0607 | 2.1830 | −0.5836 | 2.8933 |
| −0.060 | 4.99×10¹⁹ | 27.8596 | −1.3617 | −0.1344 | 4.6042 | −1.2263 | 6.1033 |

Between those rows, the 1.0×10¹⁷ electrons per cm³ of a net doping of 10¹⁷ have this σ/τ, in the same unit:

```
    0.056714    -0.002805    -0.000250
   -0.002805     0.009409    -0.002524
   -0.000250    -0.002524     0.012470
```

Dividing by ne²/mₑ = 0.2818, also in that unit, gives 1/m in 1/mₑ:

```
    0.20126    -0.00995    -0.00089
   -0.00995     0.03339    -0.00896
   -0.00089    -0.00896     0.04425
```

Its principal masses are 5.0 along [1 0 0], 20 along [0 0 1] and over 30 along (0.05, 0.88, 0.48). The conductivity mass of grains side by side is their harmonic mean, 10.8 mₑ. The Fermi level lies 0.221 eV from the edge, inside the gap, where one parabolic band of free electrons would hold 4.78×10¹⁵ per cm³. The density-of-states mass is therefore (1.00×10¹⁷/4.78×10¹⁵)^(2/3) = 7.59 mₑ.

With four different tenths of the k-points left out of the fit, though never the two at the edges, the conductivity mass is 10.93, 10.76, 10.74 and 11.01. Its largest change, 0.26 mₑ, is taken as the error from the sampling. BoltzTraP2's four fits and sums, for both carriers, took 20 s on 4 CPUs (Intel Xeon @ 2.80GHz).

Hotter carriers reach further from the edge, where a band is no longer a parabola and other valleys begin:

| Carriers | T (K) | Lightest | Middle | Heaviest | Conductivity mass | Density-of-states mass |
| --- | --- | --- | --- | --- | --- | --- |
| holes | 300 | 1.21 | 1.84 | 17.5 | 2.10 | 3.36 |
| holes | 600 | 1.71 | 2.22 | 21.7 | 2.77 | 2.99 |
| holes | 900 | 1.86 | 3.54 | 27.5 | 3.51 | 2.70 |
| electrons | 300 | 4.95 | 20.3 | over 30 | 10.8 | 7.59 |
| electrons | 600 | 9.03 | over 30 | over 30 | 19.1 | 7.12 |
| electrons | 900 | 13.9 | over 30 | over 30 | 28.2 | 6.57 |

### The undoped crystal

A band holds carriers as N = 2(m kT/2πħ²)^(3/2) levels at its edge would, with m the density-of-states mass above. Heat then excites nᵢ = √(N_c N_v) exp(−E_g/2kT) of each kind. The gap is 1.870 + 1.140 = 3.010 eV, with the correction from the dielectric-dependent hybrid of r²SCAN, and is kept at its value for atoms at rest. Hybrids differ in how much exact exchange they mix in, and so in the gap. In the calculation of this polymorph's optics, HSE06 widens it by 2.531 − 1.901 = 0.630 eV. That would multiply nᵢ at 300 K by exp((1.140 − 0.630) eV/2kT), which is about 19000, and shows how uncertain nᵢ is.

| T (K) | N_c (per cm³) | N_v (per cm³) | E_g/2kT | nᵢ (per cm³) | Fermi level above the valence top (eV) |
| --- | --- | --- | --- | --- | --- |
| 300 | 5.25×10²⁰ | 1.55×10²⁰ | 58.21 | 1.49×10⁻⁵ | 1.489 |
| 600 | 1.35×10²¹ | 3.67×10²⁰ | 29.11 | 1.61×10⁸ | 1.471 |
| 900 | 2.20×10²¹ | 5.80×10²⁰ | 19.40 | 4.22×10¹² | 1.453 |

### The Hall effect

With one kind of carrier alone, a Hall measurement gives n/r in place of the carriers' density n. With one time between collisions, the factor r is 1 for a single parabolic band, and departs from it where bands are warped or where light and heavy carriers conduct together. The sums were taken on a mesh of 75×35×33. For each carrier, S is the sum of v²(−∂f/∂E) along an axis, in 1/mₑ, and A is that of the slopes times the band's curvature in the plane of two axes, in 1/mₑ². For a field along axis 3, r₃ = A₁₂/(S₁S₂), and likewise for the others. None is given where the carriers would have to move along an axis with a mass over 3, since they would hop. A time that changes with energy would raise r. The fit and these sums took 8 s on 16 CPUs (AMD EPYC).

For holes, axes 1, 2 and 3 lie along [0 0 −1], [−1 0 0] and (0.03, −0.91, −0.41).

| T (K) | Per cm³ | S₁ | S₂ | S₃ | A₂₃ | A₁₃ | A₁₂ | r₃ |
| --- | --- | --- | --- | --- | --- | --- | --- | --- |
| 300 | 10¹⁷ | 0.8290 | 0.5434 | 0.05715 | 0.03501 | −0.01740 | 0.2870 | 0.64 |
| 300 | 10¹⁹ | 0.8204 | 0.5459 | 0.05708 | 0.03501 | −0.01837 | 0.2849 | 0.64 |
| 300 | 10²⁰ | 0.7433 | 0.5669 | 0.05674 | 0.03503 | −0.02590 | 0.2644 | 0.63 |
| 600 | 10¹⁷ | 0.4542 | 0.5824 | 0.04621 | 0.02582 | −0.02531 | 0.1652 | 0.63 |
| 600 | 10¹⁹ | 0.4500 | 0.5828 | 0.04608 | 0.02572 | −0.02540 | 0.1638 | 0.63 |
| 600 | 10²⁰ | 0.4121 | 0.5861 | 0.04488 | 0.02470 | −0.02593 | 0.1513 | 0.63 |
| 900 | 10¹⁷ | 0.2850 | 0.5334 | 0.03657 | 0.01713 | −0.01987 | 0.1050 | 0.69 |
| 900 | 10¹⁹ | 0.2826 | 0.5330 | 0.03645 | 0.01702 | −0.01983 | 0.1042 | 0.69 |
| 900 | 10²⁰ | 0.2611 | 0.5293 | 0.03535 | 0.01604 | −0.01934 | 0.09663 | 0.70 |

### Limits

A mass's error bar is its largest change when a tenth of the k-points is left out of the fit. That covers the sampling alone, and not the functional or the model. Along (−0.03, 0.91, 0.41) the holes' mass is over 3, so their motion that way would be by hopping, and band transport's values along it aren't to be believed. Two of the electrons' bands meet within 0.1 eV of the edge. The series rounds such a crossing, which can move the mass by more than its error bar. Spin–orbit coupling is left out of S7, though heavy elements make up much of a band edge in the run that relaxed the cell, so that side's mass is uncertain. No Boltzmann mobility is given for holes. It would need the static permittivity and the elastic constants of this cell from DFT. No Boltzmann mobility is given for electrons. The electrons' conductivity mass is over 3 electron masses, so they would go only about an atomic spacing between collisions, and band transport doesn't describe them. Whether the crystal can be doped is a question for its defects.

## Thermoelectric transport in Sc2SnI8 (S7)

The bands are VASP's, in r²SCAN, with a Hubbard U where the polymorph has one.

The values are those of state S7, which stands for the polymorph. The bands, and any rates of scattering, are those of the calculation of the carriers.

### From the bands alone

The Seebeck coefficient S is the mean entropy that a carrier takes with it, over its charge. It depends on how the time between collisions changes with energy, and not on its size, so with few carriers, all of one kind, the bands nearly settle it. Rigid bands are filled to each doping. Two simple models show how much it hangs on the scattering: one time for all carriers, and a rate in proportion to the density of states, as sound waves give. σ/τ is the conductivity for each second of that one time. A mean S is tr(σS)/tr σ, in which each direction counts by its conductivity, so off-diagonal terms can put it outside the three entries shown. The second model's rate can turn the sign of S, which is that model's doing and no prediction. Where heat excites about as many carriers as the doping gives, electrons and holes cancel in S, which then hangs on the gap and on the ratio of their times.

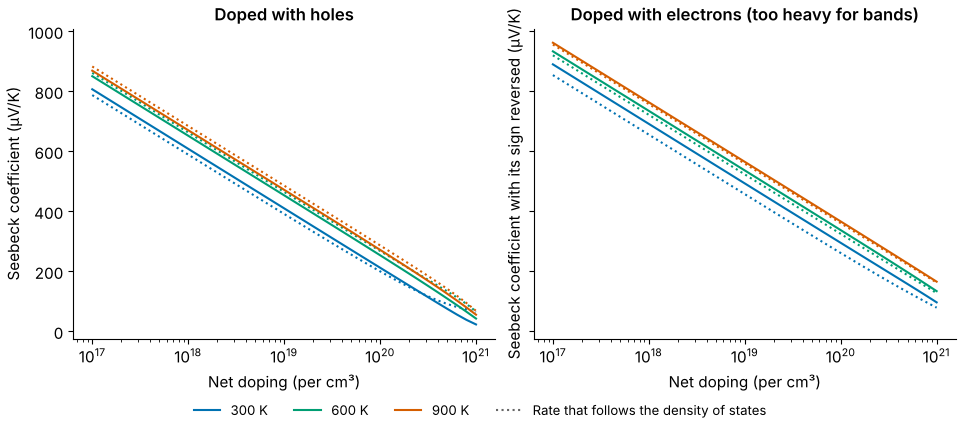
The Seebeck coefficient of Sc2SnI8 (S7) from its bands alone, for grains side by side. Solid lines give every carrier the same time between collisions, and dotted ones a rate of scattering in proportion to the density of states. Where the carriers are too heavy for bands, the values are only formal.

With holes, BoltzTraP2's sums give the following, with S in μV/K:

| T (K) | Net doping per cm³ | Fermi level into the band (eV) | S xx | S yy | S zz | Mean S | Mean S in the second model | σ/τ (S/(m s)) |
| --- | --- | --- | --- | --- | --- | --- | --- | --- |
| 300 | 10¹⁷ | −0.190 | +854 | +810 | +789 | +807 | +788 | 1.34×10¹⁵ |
| 300 | 3×10¹⁷ | −0.161 | +759 | +715 | +694 | +712 | +693 | 4.03×10¹⁵ |
| 300 | 10¹⁸ | −0.130 | +655 | +612 | +590 | +609 | +589 | 1.34×10¹⁶ |
| 300 | 3×10¹⁸ | −0.102 | +561 | +517 | +495 | +514 | +495 | 4.02×10¹⁶ |
| 300 | 10¹⁹ | −0.070 | +457 | +413 | +392 | +410 | +392 | 1.34×10¹⁷ |
| 300 | 3×10¹⁹ | −0.040 | +362 | +319 | +296 | +316 | +299 | 3.98×10¹⁷ |
| 300 | 10²⁰ | −0.005 | +257 | +214 | +191 | +212 | +200 | 1.28×10¹⁸ |
| 300 | 3×10²⁰ | +0.037 | +161 | +113 | +89 | +119 | +121 | 3.49×10¹⁸ |
| 300 | 10²¹ | +0.125 | +52 | −30 | −71 | +23 | +65 | 7.62×10¹⁸ |
| 600 | 10¹⁷ | −0.424 | +888 | +838 | +815 | +851 | +862 | 1.02×10¹⁵ |
| 600 | 3×10¹⁷ | −0.368 | +793 | +743 | +720 | +756 | +767 | 3.05×10¹⁵ |
| 600 | 10¹⁸ | −0.305 | +690 | +640 | +616 | +652 | +663 | 1.02×10¹⁶ |
| 600 | 3×10¹⁸ | −0.248 | +595 | +545 | +522 | +558 | +569 | 3.05×10¹⁶ |
| 600 | 10¹⁹ | −0.186 | +491 | +441 | +418 | +454 | +465 | 1.01×10¹⁷ |
| 600 | 3×10¹⁹ | −0.128 | +396 | +346 | +322 | +359 | +371 | 3.02×10¹⁷ |
| 600 | 10²⁰ | −0.061 | +290 | +239 | +215 | +254 | +268 | 9.80×10¹⁷ |
| 600 | 3×10²⁰ | +0.008 | +191 | +137 | +110 | +157 | +176 | 2.72×10¹⁸ |
| 600 | 10²¹ | +0.126 | +65 | +12 | −37 | +43 | +67 | 6.57×10¹⁸ |
| 900 | 10¹⁷ | −0.672 | +895 | +859 | +831 | +869 | +883 | 8.03×10¹⁴ |
| 900 | 3×10¹⁷ | −0.587 | +801 | +764 | +737 | +774 | +788 | 2.41×10¹⁵ |
| 900 | 10¹⁸ | −0.493 | +697 | +660 | +633 | +671 | +685 | 8.03×10¹⁵ |
| 900 | 3×10¹⁸ | −0.408 | +602 | +566 | +538 | +576 | +590 | 2.41×10¹⁶ |
| 900 | 10¹⁹ | −0.314 | +498 | +462 | +434 | +472 | +486 | 8.00×10¹⁶ |
| 900 | 3×10¹⁹ | −0.228 | +403 | +367 | +339 | +377 | +391 | 2.38×10¹⁷ |
| 900 | 10²⁰ | −0.130 | +298 | +261 | +232 | +272 | +287 | 7.76×10¹⁷ |
| 900 | 3×10²⁰ | −0.032 | +197 | +162 | +130 | +174 | +190 | 2.16×10¹⁸ |
| 900 | 10²¹ | +0.111 | +71 | +52 | −1 | +56 | +69 | 5.32×10¹⁸ |

With four different tenths of the k-points left out of the fit, the mean S at 300 K and 10¹⁹ holes per cm³ is +410.5, +409.9, +409.7 and +409.9.

With electrons, which are too heavy for band transport, so that these are formal values, BoltzTraP2's sums give the following, with S in μV/K:

| T (K) | Net doping per cm³ | Fermi level into the band (eV) | S xx | S yy | S zz | Mean S | Mean S in the second model | σ/τ (S/(m s)) |
| --- | --- | --- | --- | --- | --- | --- | --- | --- |
| 300 | 10¹⁷ | −0.221 | −890 | −885 | −895 | −890 | −854 | 2.62×10¹⁴ |
| 300 | 3×10¹⁷ | −0.193 | −796 | −790 | −800 | −795 | −760 | 7.86×10¹⁴ |
| 300 | 10¹⁸ | −0.162 | −692 | −686 | −696 | −692 | −656 | 2.62×10¹⁵ |
| 300 | 3×10¹⁸ | −0.133 | −597 | −592 | −602 | −597 | −561 | 7.85×10¹⁵ |
| 300 | 10¹⁹ | −0.102 | −494 | −488 | −498 | −493 | −458 | 2.61×10¹⁶ |
| 300 | 3×10¹⁹ | −0.073 | −399 | −393 | −404 | −399 | −364 | 7.78×10¹⁶ |
| 300 | 10²⁰ | −0.041 | −295 | −290 | −302 | −295 | −261 | 2.53×10¹⁷ |
| 300 | 3×10²⁰ | −0.010 | −200 | −196 | −211 | −201 | −171 | 7.11×10¹⁷ |
| 300 | 10²¹ | +0.033 | −94 | −90 | −113 | −97 | −79 | 1.90×10¹⁸ |
| 600 | 10¹⁷ | −0.492 | −927 | −931 | −955 | −933 | −920 | 1.48×10¹⁴ |
| 600 | 3×10¹⁷ | −0.435 | −833 | −837 | −860 | −839 | −826 | 4.42×10¹⁴ |
| 600 | 10¹⁸ | −0.373 | −729 | −733 | −756 | −735 | −722 | 1.47×10¹⁵ |
| 600 | 3×10¹⁸ | −0.316 | −634 | −638 | −662 | −640 | −627 | 4.42×10¹⁵ |
| 600 | 10¹⁹ | −0.253 | −531 | −534 | −558 | −537 | −523 | 1.47×10¹⁶ |
| 600 | 3×10¹⁹ | −0.196 | −436 | −440 | −463 | −442 | −429 | 4.40×10¹⁶ |
| 600 | 10²⁰ | −0.133 | −331 | −336 | −360 | −338 | −325 | 1.44×10¹⁷ |
| 600 | 3×10²⁰ | −0.073 | −235 | −240 | −265 | −242 | −231 | 4.14×10¹⁷ |
| 600 | 10²¹ | 0.000 | −125 | −133 | −162 | −134 | −128 | 1.17×10¹⁸ |
| 900 | 10¹⁷ | −0.775 | −952 | −962 | −990 | −962 | −956 | 9.98×10¹³ |
| 900 | 3×10¹⁷ | −0.690 | −857 | −867 | −895 | −867 | −861 | 2.99×10¹⁴ |
| 900 | 10¹⁸ | −0.597 | −753 | −763 | −791 | −764 | −758 | 9.98×10¹⁴ |
| 900 | 3×10¹⁸ | −0.511 | −659 | −669 | −697 | −669 | −663 | 2.99×10¹⁵ |
| 900 | 10¹⁹ | −0.418 | −555 | −565 | −593 | −565 | −559 | 9.96×10¹⁵ |
| 900 | 3×10¹⁹ | −0.332 | −460 | −470 | −498 | −471 | −465 | 2.98×10¹⁶ |
| 900 | 10²⁰ | −0.238 | −356 | −366 | −394 | −367 | −361 | 9.81×10¹⁶ |
| 900 | 3×10²⁰ | −0.150 | −260 | −271 | −300 | −271 | −266 | 2.84×10¹⁷ |
| 900 | 10²¹ | −0.045 | −153 | −166 | −197 | −166 | −163 | 8.36×10¹⁷ |

With four different tenths of the k-points left out of the fit, the mean S at 300 K and 10¹⁹ electrons per cm³ is −493.0, −492.3, −493.8 and −492.8.

### Limits

The error bar on a Seebeck coefficient from the bands alone is its largest change when a tenth of the k-points is left out of the fit. That covers the sampling alone, and not the functional or the model. Along (−0.03, 0.91, 0.41) the holes' mass is over 3, so their motion that way would be by hopping, and band transport's values along it aren't to be believed. Two of the electrons' bands meet within 0.1 eV of the edge. The series rounds such a crossing, which can move the mass by more than its error bar. Spin–orbit coupling is left out of S7, though heavy elements make up much of a band edge in the run that relaxed the cell, so that side's mass is uncertain. No power factor is given for holes. It would need the static permittivity and the elastic constants of this cell from DFT. No power factor is given for electrons. The electrons' conductivity mass is over 3 electron masses, so they would go only about an atomic spacing between collisions, and band transport doesn't describe them. The electrons are so heavy that they may hop, and the Seebeck coefficient of a band then doesn't apply. The bands are taken as rigid, and as they are at 0 K. Whether the crystal can be doped so far, or survives these temperatures, isn't decided here.
